# Simulated properties of YMnCNO3, polymorph S17 (part 2 of 3)

The nominal charges in YMnCNO3 are Y +3, Mn +2, C +4, N -3 and O -2. A structure search gave the polymorphs and their orderings their names. “The learned potential” is the interatomic potential of that search. PET-MAD and PET-OMat are open learned potentials, and are named wherever they're used. Our DFT code, like VASP, is a plane-wave DFT code. These logs supplement a report on the compound, whose other calculations supply the inputs that aren't derived here.

## Field gradients and hyperfine fields at the nuclei of YMnCNO3, polymorph S17

A nucleus with a spin above 1/2 isn't spherical, so its energy depends on its direction in the gradient of the electric field at its site. That gradient is a traceless tensor, zero at a cubic site, and comes mostly from the atom's own p and d electrons close to the nucleus. It is therefore a sensitive mark of how a site is bonded. Its principal values are ordered so that |Vxx| ≤ |Vyy| ≤ |Vzz|, and it is described by Vzz and the asymmetry η = |Vxx − Vyy|/|Vzz|. The sign of Vzz means little where η is near 1.

VASP finds the tensor from the all-electron density that the PAW method rebuilds inside each atom. The structures are held as they were relaxed in r²SCAN+rVV10, and the dispersion term, which hardly touches the density, is left out here. Each run is made in r²SCAN+U and again in LAK, a meta-GGA of another design, and the difference is the error bar. Each functional has its own zero of total energy, so the two energies can't be compared. The bar shows how far a value hangs on the functional, and leaves out the error of the structure, vibrations and spin–orbit coupling. Like atoms' values are averaged. A gradient under 0.005×10²¹ V/m² is within the numerical noise, and gets no η or coupling.

The coupling C_Q = eQVzz/h sets the levels of H = h C_Q [3Iz² − I(I + 1) + η(Ix² − Iy²)]/(4I(2I − 1)), whose transitions in no magnetic field are the lines of quadrupole resonance. Nuclear constants, which are inputs: ¹⁴N, spin 1, Q = 20.44 mb; ¹⁷O, spin 5/2, Q = -25.6 mb; ⁵⁵Mn, spin 5/2, Q = 330 mb. The usual NMR nuclei of C, Y have no quadrupole moment, so their gradients split no NMR line.

In a magnet, the spin density at and around a nucleus gives it a field. The contact part has a share from the valence electrons and one from the core, which their exchange polarises. VASP estimates the core's share afterwards, and in PBE whatever the valence's functional. The field at an ion with a large moment also hangs strongly on how exchange is treated, so it is far less sure than the change between two meta-GGAs says. The core here is only what the PAW file freezes, so a semicore s shell that the file treats as valence counts in the valence share. The two shares have opposite signs at an ion with a large moment. The dipolar part, from the spin density round the nucleus, is a traceless tensor, of which the principal value of largest size is given. The orbital part is left out.

Polymorph S17 has the space group P1 and 28 atoms in its cell. Taken as metals: MnO, C.

Spins in S17 are collinear and opposed, the lowest order found in this cell; in MnO are parallel (ferromagnetic), as relaxed, which need not be the lowest order. The atoms of S17 stay where they were relaxed with parallel spins, and ± leaves out relaxing them again. U − J is 1.8 eV on Mn (set by HSE06's moment), in r²SCAN and LAK alike. The orbitals' filling isn't controlled, so a shell that can be filled in several ways need not be in the lowest, or in the same one in every run. There is no Hubbard U in MnO, since metals and phases without spin get none, so a comparison between a phase with it and one without mixes two methods, which ± leaves out.

For reference, Y2CO5, MnO, Y2O3, N2 and C are relaxed in the same way and put through the same calculation, but for the U. They made up the lowest mixture of competing phases at 0 K in the learned potential of the structure search. DFT may favour another mixture, so a sample that split could hold other phases, with other spectra.

### YMnCNO3, polymorph S17

Within 0.02 Å its space group is P1, and its cell of 28 atoms has these vectors in Å, which fix x, y and z: a₁ = (3.5824, 0.0000, 0.0000); a₂ = (1.7323, 6.6601, 0.0164); a₃ = (0.4432, 3.0977, 14.2480). Each atom's number in VASP's tables for this cell (a supercell has its own), its site and its fractional coordinates are:

```
  1 C1    0.43298 0.19703 0.73227
  2 C2    0.84945 0.71805 0.75087
  3 C3    0.04466 0.07416 0.24140
  4 C4    0.46173 0.60072 0.24584
  5 N1    0.46848 0.16346 0.65224
  6 N2    0.39990 0.22722 0.81133
  7 N3    0.98753 0.10282 0.15657
  8 N4    0.10286 0.04225 0.32595
  9 O1    0.74260 0.70782 0.67074
 10 O2    0.76675 0.60363 0.82998
 11 O3    0.05077 0.84328 0.76029
 12 O4    0.05891 0.00123 0.97449
 13 O5    0.23696 0.72363 0.50226
 14 O6    0.40950 0.35470 0.99580
 15 O7    0.62115 0.74869 0.21737
 16 O8    0.42672 0.47226 0.19788
 17 O9    0.34072 0.57495 0.33282
 18 O10   0.57343 0.03494 0.48563
 19 O11   0.71361 0.69491 0.01340
 20 O12   0.91372 0.40025 0.47947
 21 Mn1   0.86339 0.27323 0.88435
 22 Mn2   0.39622 0.42681 0.55223
 23 Mn3   0.26847 0.26693 0.38615
 24 Mn4   0.81511 0.40895 0.08601
 25 Y1    0.08608 0.97049 0.58357
 26 Y2    0.21593 0.70488 0.92486
 27 Y3    0.55310 0.98753 0.06486
 28 Y4    0.72697 0.76559 0.40909
```

| Site | Atoms in the cell | Neighbours (within 1.2 times either atom's nearest, as they are or scaled by covalent radii, with no atom but hydrogen between; a cation among anions lists only those) |
| --- | --- | --- |
| C1 | 1 | 2 N at 1.21–1.23 Å |
| C2 | 1 | 3 O at 1.26–1.32 Å |
| C3 | 1 | 2 N at 1.22–1.23 Å |
| C4 | 1 | 3 O at 1.27–1.32 Å |
| N1 | 1 | 1 C at 1.23 Å; 1 Mn at 2.03 Å; 2 Y at 2.49–2.57 Å |
| N2 | 1 | 1 C at 1.21 Å; 2 Mn at 2.12–2.15 Å |
| N3 | 1 | 1 C at 1.23 Å; 1 Mn at 2.08 Å; 2 Y at 2.45–2.46 Å |
| N4 | 1 | 1 C at 1.22 Å; 1 Mn at 2.14 Å; 2 Y at 2.67 Å |
| O1 | 1 | 1 C at 1.26 Å; 1 Y at 2.54 Å |
| O2 | 1 | 1 C at 1.32 Å; 1 Mn at 2.18 Å; 2 Y at 2.42–2.47 Å |
| O3 | 1 | 1 C at 1.29 Å; 2 Y at 2.42–2.55 Å |
| O4 | 1 | 1 Mn at 2.01 Å; 3 Y at 2.21–2.24 Å |
| O5 | 1 | 1 Mn at 1.96 Å; 3 Y at 2.23–2.23 Å |
| O6 | 1 | 3 Mn at 2.14–2.46 Å; 2 Y at 2.34–2.44 Å |
| O7 | 1 | 1 C at 1.28 Å; 1 Y at 2.44 Å |
| O8 | 1 | 1 C at 1.27 Å; 1 Mn at 2.16 Å |
| O9 | 1 | 1 C at 1.32 Å; 1 Mn at 2.17 Å; 2 Y at 2.55–2.61 Å |
| O10 | 1 | 1 Mn at 2.02 Å; 3 Y at 2.26–2.31 Å |
| O11 | 1 | 1 Mn at 1.97 Å; 3 Y at 2.19–2.23 Å |
| O12 | 1 | 3 Mn at 2.04–2.12 Å; 1 Y at 2.43 Å |
| Mn1 | 1 | 3 O at 2.01–2.32 Å; 2 N at 2.12–2.15 Å |
| Mn2 | 1 | 3 O at 1.96–2.12 Å; 1 N at 2.03 Å |
| Mn3 | 1 | 3 O at 2.02–2.17 Å; 1 N at 2.14 Å |
| Mn4 | 1 | 4 O at 1.97–2.46 Å; 1 N at 2.08 Å |
| Y1 | 1 | 5 O at 2.23–2.55 Å; 2 N at 2.49–2.57 Å |
| Y2 | 1 | 7 O at 2.19–2.47 Å |
| Y3 | 1 | 5 O at 2.21–2.44 Å; 2 N at 2.45–2.46 Å |
| Y4 | 1 | 6 O at 2.23–2.61 Å; 2 N at 2.67 Å |

The main run is in r²SCAN+U, on a 7×4×2 mesh of k-points. Its settings, its last cycles and its gradients are:

```
ENCUT = 600
LASPH = True
EDIFF = 5.6e-06
ISMEAR = 0
SIGMA = 0.03
ISPIN = 2
LDAU = True
LDAUL = -1 -1 -1 2 -1
LDAUU = 0.0 0.0 0.0 1.8 0.0
METAGGA = R2SCAN
LEFG = True

       N       E                     dE             d eps       ncg     rms          rms(c)
DAV:  20    -0.350752061715E+03   -0.13448E-04   -0.72393E-05 19288   0.902E-02    0.488E-02
DAV:  21    -0.350752054134E+03    0.75806E-05   -0.61978E-05 19928   0.702E-02    0.115E-02
DAV:  22    -0.350752053669E+03    0.46530E-06   -0.42673E-05 17552   0.570E-02
   1 F= -.35075205E+03 E0= -.35075205E+03  d E =-.785986E-47  mag=    -0.0000

Electric field gradients (V/A^2)
---------------------------------------------------------------------
 ion       V_xx      V_yy      V_zz      V_xy      V_xz      V_yz
---------------------------------------------------------------------
   1      27.152    10.836   -37.988     1.245     1.801   -25.087
   2       4.895    10.443   -15.338   -24.682    -7.900    -2.080
   3      21.529    25.935   -47.465     1.534   -13.351    -4.494
   4      13.219    -6.848    -6.371   -22.209    11.819    -9.705
   5      -6.712    -7.863    14.576     0.858    -3.279    11.230
   6       2.011    -5.509     3.497     1.345     0.441     3.114
   7     -11.395    -7.226    18.622     4.872     3.748    -1.008
   8      -1.365    -1.128     2.493     4.713     5.062     0.710
   9     -36.530   -40.179    76.710   -45.749    63.244    43.976
  10     -47.857   -22.760    70.617    -9.192   -70.463   -72.743
  11      48.474    37.702   -86.175    62.187    15.736    20.340
  12     -13.169     2.629    10.540    -5.276     6.336   -10.379
  13      -7.628    -0.561     8.190    -6.044     2.033    -8.690
  14      15.464   -15.562     0.098    -5.184    -8.488     4.193
  15      41.552    25.177   -66.729    64.112   -11.111   -75.202
  16     -24.534    55.779   -31.245     2.364    60.421    80.896
  17     -30.042   -65.841    95.883   -30.164   -55.705    -1.178
  18      -7.876    -1.952     9.828    -8.329     7.003   -16.287
  19      -9.782     3.036     6.746    -4.491     3.261   -10.370
  20       4.471    -6.003     1.532    -7.519    -9.146     7.303
  21     -13.799     7.637     6.162    17.420     5.993    42.574
  22       0.877   -36.523    35.646     1.458     7.906    86.382
  23      53.496   -50.390    -3.106    16.349    -5.515    -0.655
  24      46.941   -52.044     5.104     0.582     5.563    60.609
  25     -40.697    47.629    -6.932   -24.948     6.312   -76.682
  26     -20.340    14.220     6.120    13.895    -8.682   -30.175
  27     -27.944     8.143    19.801     2.120     6.617   -41.381
  28     -45.434    -2.314    47.748    -8.773    -8.138   -18.801
```

For an error bar it is repeated in LAK+U, on a 7×4×2 mesh of k-points. Its settings, its last cycles and its gradients are:

```
ENCUT = 600
LASPH = True
EDIFF = 5.6e-06
ISMEAR = 0
SIGMA = 0.03
ISPIN = 2
LDAU = True
LDAUL = -1 -1 -1 2 -1
LDAUU = 0.0 0.0 0.0 1.8 0.0
METAGGA = LAK
LEFG = True

       N       E                     dE             d eps       ncg     rms          rms(c)
DAV:  23    -0.122120462678E+03   -0.62570E-05   -0.11529E-05 13488   0.618E-02    0.159E-02
DAV:  24    -0.122120469219E+03   -0.65415E-05   -0.47600E-05 20504   0.594E-02    0.527E-03
DAV:  25    -0.122120466683E+03    0.25360E-05   -0.45124E-06 12960   0.295E-02
   1 F= -.12212047E+03 E0= -.12212047E+03  d E =-.342942E-14  mag=     0.0000

Electric field gradients (V/A^2)
---------------------------------------------------------------------
 ion       V_xx      V_yy      V_zz      V_xy      V_xz      V_yz
---------------------------------------------------------------------
   1      27.486    11.001   -38.487     1.302     1.814   -25.408
   2       5.154    10.735   -15.889   -25.452    -7.748    -1.833
   3      21.731    26.082   -47.813     1.557   -13.483    -4.532
   4      13.640    -6.688    -6.952   -22.815    12.273    -9.964
   5      -7.241    -7.968    15.209     0.981    -3.282    12.073
   6       0.787    -5.245     4.458     1.382     0.348     3.545
   7     -11.737    -7.889    19.626     5.012     4.003    -0.587
   8      -2.237    -2.010     4.246     4.521     5.153     0.695
   9     -36.382   -39.969    76.351   -44.545    63.594    44.877
  10     -47.702   -23.030    70.732    -8.752   -70.594   -72.856
  11      49.246    38.492   -87.737    62.955    15.512    21.362
  12     -12.347     1.253    11.094    -4.924     6.012    -9.418
  13      -6.994    -2.457     9.451    -5.891     2.106    -8.167
  14      15.011   -15.639     0.627    -5.086    -8.369     4.061
  15      41.938    25.340   -67.277    64.571   -11.329   -74.383
  16     -24.371    56.518   -32.147     3.405    61.065    80.158
  17     -30.032   -66.821    96.853   -31.082   -55.861    -1.084
  18      -7.121    -2.292     9.413    -7.549     6.441   -15.616
  19      -8.946     1.201     7.745    -4.600     3.407    -9.685
  20       3.247    -5.836     2.589    -6.955    -8.514     7.289
  21     -13.685     7.971     5.713    18.134     5.742    44.380
  22      -0.569   -36.796    37.365     1.797     8.613    89.376
  23      55.607   -52.264    -3.343    17.284    -6.435    -0.439
  24      49.486   -54.660     5.174     0.545     5.231    63.407
  25     -44.232    49.105    -4.873   -24.667     4.532   -80.262
  26     -20.238    14.719     5.520    14.061    -8.858   -28.899
  27     -33.001     8.845    24.156     2.417     7.037   -40.335
  28     -43.813    -0.303    44.117    -9.321    -8.208   -17.308
```

VASP's hyperfine couplings need a net moment, so for those the cell is run in r²SCAN with its spins parallel, as a strong field would leave them.

```
       N       E                     dE             d eps       ncg     rms          rms(c)
DAV:  18    -0.350588609457E+03   -0.60449E-05   -0.22583E-04 30752   0.122E-01    0.825E-02
DAV:  19    -0.350588598095E+03    0.11363E-04   -0.14750E-04 29448   0.958E-02    0.400E-02
DAV:  20    -0.350588601920E+03   -0.38253E-05   -0.68890E-06 15488   0.455E-02
   1 F= -.35058860E+03 E0= -.35058860E+03  d E =-.486686E-11  mag=    19.9999
```

In r²SCAN, every nucleus was given a gyromagnetic ratio of 1 MHz/T, so a coupling in MHz, times half of the cell's moment of 20.000 μB, is a field in tesla.

```
Fermi contact (isotropic) hyperfine coupling parameter (MHz)
 -------------------------------------------------------------
  ion      A_pw      A_1PS     A_1AE     A_1c      A_tot
 -------------------------------------------------------------
   1       0.031     0.032     0.257    -0.043     0.257
   2       0.005     0.005     0.046    -0.006     0.046
   3       0.024     0.024     0.177    -0.033     0.177
   4       0.007     0.007     0.071    -0.009     0.071
   5       0.016     0.016     0.039    -0.016     0.039
   6       0.027     0.028     0.519    -0.005     0.518
   7       0.004     0.004     0.103     0.001     0.103
   8       0.018     0.019     0.256    -0.008     0.256
   9       0.014     0.014     0.138    -0.007     0.138
  10       0.036     0.036     0.434    -0.014     0.434
  11       0.007     0.007     0.036    -0.006     0.036
  12       0.071     0.071     0.428    -0.052     0.428
  13       0.062     0.061     0.298    -0.049     0.298
  14       0.234     0.235     1.464    -0.171     1.463
  15       0.010     0.010     0.043    -0.008     0.043
  16       0.070     0.070     0.703    -0.035     0.702
  17       0.038     0.039     0.379    -0.020     0.379
  18       0.096     0.096     0.500    -0.076     0.500
  19       0.061     0.061     0.310    -0.048     0.311
  20       0.281     0.281     1.603    -0.214     1.603
  21       5.823     5.824     6.617    -9.661     6.617
  22       5.726     5.727     7.966    -9.483     7.966
  23       5.774     5.775     6.961    -9.578     6.959
  24       5.792     5.793     7.255    -9.599     7.255
  25       0.008     0.007     0.123    -0.001     0.123
  26       0.005     0.004     0.098     0.000     0.099
  27       0.006     0.005     0.095    -0.001     0.095
  28       0.010     0.009     0.250     0.001     0.251

Dipolar hyperfine coupling parameters (MHz)
 ---------------------------------------------------------------------
  ion      A_xx      A_yy      A_zz      A_xy      A_xz      A_yz
 ---------------------------------------------------------------------
   1       0.019    -0.054     0.035     0.003     0.000    -0.005
   2      -0.021     0.012     0.009    -0.002    -0.007    -0.010
   3      -0.027     0.024     0.003     0.004     0.003    -0.007
   4      -0.015    -0.004     0.019    -0.002    -0.007    -0.002
   5       0.009    -0.019     0.010    -0.001     0.002    -0.031
   6       0.045    -0.057     0.013     0.001     0.001     0.017
   7      -0.020     0.019     0.001    -0.002     0.005    -0.031
   8      -0.002     0.029    -0.026     0.001     0.007     0.027
   9      -0.016     0.017    -0.001    -0.002    -0.003     0.013
  10      -0.029     0.050    -0.022     0.019     0.009    -0.033
  11      -0.017     0.018    -0.001    -0.004    -0.003    -0.002
  12      -0.021     0.048    -0.027    -0.002     0.013    -0.035
  13      -0.009     0.061    -0.052     0.004    -0.002    -0.004
  14       0.139    -0.146     0.007     0.002     0.000     0.118
  15      -0.025     0.025    -0.000    -0.012    -0.000     0.003
  16      -0.007    -0.095     0.102    -0.011    -0.062     0.013
  17      -0.010     0.028    -0.018     0.022     0.001    -0.041
  18      -0.011     0.064    -0.052    -0.018     0.022    -0.013
  19      -0.008     0.055    -0.047     0.016    -0.007    -0.018
  20       0.145    -0.098    -0.047    -0.007     0.017     0.066
  21       0.045    -0.054     0.010    -0.039    -0.012    -0.067
  22       0.119    -0.033    -0.086    -0.016    -0.016    -0.012
  23      -0.053     0.038     0.016    -0.067     0.006     0.029
  24      -0.003    -0.012     0.015     0.009    -0.027    -0.015
  25      -0.005     0.017    -0.012     0.003     0.006    -0.004
  26      -0.005     0.023    -0.018    -0.006    -0.000    -0.015
  27      -0.001     0.021    -0.021     0.005     0.002    -0.006
  28      -0.011     0.036    -0.024    -0.003     0.003    -0.020
```

VASP's hyperfine couplings need a net moment, so for those the cell is run in LAK with its spins parallel, as a strong field would leave them.

```
       N       E                     dE             d eps       ncg     rms          rms(c)
DAV:  20    -0.121973646430E+03    0.12741E-04   -0.11314E-04 26760   0.851E-02    0.488E-02
DAV:  21    -0.121973594990E+03    0.51440E-04   -0.55492E-05 21016   0.663E-02    0.227E-02
DAV:  22    -0.121973595366E+03   -0.37536E-06   -0.19641E-05 17544   0.638E-02
   1 F= -.12197360E+03 E0= -.12197360E+03  d E =-.189735E-33  mag=    20.0000
```

In LAK, every nucleus was given a gyromagnetic ratio of 1 MHz/T, so a coupling in MHz, times half of the cell's moment of 20.000 μB, is a field in tesla.

```
Fermi contact (isotropic) hyperfine coupling parameter (MHz)
 -------------------------------------------------------------
  ion      A_pw      A_1PS     A_1AE     A_1c      A_tot
 -------------------------------------------------------------
   1       0.029     0.030     0.255    -0.041     0.254
   2       0.004     0.004     0.045    -0.005     0.045
   3       0.022     0.022     0.169    -0.031     0.169
   4       0.006     0.006     0.065    -0.008     0.065
   5       0.022     0.022     0.084    -0.021     0.084
   6       0.036     0.037     0.629    -0.010     0.628
   7       0.008     0.008     0.140    -0.002     0.139
   8       0.025     0.025     0.315    -0.013     0.315
   9       0.016     0.016     0.152    -0.009     0.152
  10       0.042     0.042     0.487    -0.018     0.487
  11       0.007     0.007     0.039    -0.006     0.039
  12       0.076     0.076     0.475    -0.056     0.475
  13       0.069     0.069     0.353    -0.055     0.354
  14       0.263     0.263     1.606    -0.196     1.605
  15       0.009     0.009     0.046    -0.008     0.046
  16       0.083     0.083     0.791    -0.044     0.791
  17       0.047     0.047     0.415    -0.027     0.415
  18       0.102     0.102     0.551    -0.079     0.551
  19       0.067     0.067     0.361    -0.052     0.361
  20       0.314     0.314     1.803    -0.240     1.803
  21       5.864     5.862     7.422    -9.679     7.424
  22       5.766     5.764     8.769    -9.500     8.771
  23       5.810     5.809     7.616    -9.595     7.617
  24       5.832     5.830     8.092    -9.616     8.094
  25       0.009     0.008     0.161    -0.001     0.161
  26       0.005     0.004     0.096     0.000     0.097
  27       0.006     0.005     0.106    -0.000     0.106
  28       0.011     0.010     0.271     0.001     0.272

Dipolar hyperfine coupling parameters (MHz)
 ---------------------------------------------------------------------
  ion      A_xx      A_yy      A_zz      A_xy      A_xz      A_yz
 ---------------------------------------------------------------------
   1       0.016    -0.054     0.037     0.003     0.000    -0.004
   2      -0.022     0.012     0.010    -0.002    -0.007    -0.010
   3      -0.027     0.022     0.005     0.004     0.003    -0.007
   4      -0.016    -0.004     0.019    -0.002    -0.008    -0.001
   5       0.004    -0.014     0.010     0.000     0.001    -0.038
   6       0.055    -0.064     0.009     0.001     0.002     0.021
   7      -0.025     0.025    -0.000    -0.001     0.005    -0.037
   8      -0.005     0.035    -0.031     0.005     0.008     0.032
   9      -0.016     0.020    -0.004    -0.001    -0.003     0.014
  10      -0.034     0.060    -0.026     0.021     0.009    -0.036
  11      -0.016     0.018    -0.002    -0.003    -0.003    -0.003
  12      -0.026     0.049    -0.023    -0.004     0.016    -0.045
  13      -0.018     0.065    -0.047     0.002    -0.001    -0.015
  14       0.157    -0.170     0.012    -0.000    -0.004     0.130
  15      -0.024     0.025    -0.001    -0.011    -0.001     0.003
  16       0.001    -0.102     0.101    -0.012    -0.069     0.014
  17      -0.014     0.040    -0.025     0.029     0.000    -0.046
  18      -0.017     0.063    -0.046    -0.021     0.025    -0.027
  19      -0.014     0.057    -0.043     0.015    -0.004    -0.029
  20       0.154    -0.119    -0.035    -0.010     0.012     0.088
  21       0.053    -0.056     0.003    -0.044    -0.018    -0.078
  22       0.112    -0.021    -0.091    -0.016    -0.019    -0.031
  23      -0.069     0.055     0.015    -0.068     0.000     0.028
  24      -0.012    -0.000     0.012     0.009    -0.031    -0.031
  25      -0.001     0.014    -0.013     0.004     0.007     0.001
  26      -0.001     0.020    -0.018    -0.005    -0.000    -0.014
  27       0.004     0.016    -0.020     0.004     0.003    -0.005
  28      -0.008     0.034    -0.025    -0.002     0.004    -0.019
```

At Mn2, atom 22 of the table, the tensor's principal values are 0.39, 93.77 and -94.16 V/Å². As 1 V/Å² is 10²⁰ V/m², Vzz = -9.416×10²¹ V/m², and η = |0.039 − (9.377)|/9.416 = 0.99. Its coupling is C_Q = eQVzz/h = 0.02418 × (330) × (-9.416) = -75.134 MHz.

| Site | Atoms | Vzz (10²¹ V/m²) | η |
| --- | --- | --- | --- |
| C1 | 1 | -4.864 ± 0.063 | 0.12 ± <0.01 |
| C2 | 1 | +3.280 ± 0.105 | 0.44 ± 0.03 |
| C3 | 1 | -5.018 ± 0.038 | 0.10 ± <0.01 |
| C4 | 1 | +3.337 ± 0.106 | 0.29 ± 0.02 |
| N1 | 1 | +1.951 ± 0.110 | 0.35 ± 0.01 |
| N2 | 1 | -0.664 ± 0.004 | 0.43 ± 0.31 |
| N3 | 1 | +1.909 ± 0.104 | 0.57 ± 0.03 |
| N4 | 1 | +0.739 ± 0.057 | 0.94 ± 0.02 |
| O1 | 1 | -11.430 ± 0.053 | 0.90 ± 0.02 |
| O2 | 1 | +12.992 ± 0.032 | 0.61 ± 0.01 |
| O3 | 1 | +10.880 ± 0.163 | 0.65 ± 0.01 |
| O4 | 1 | +1.974 ± 0.103 | 0.55 ± 0.01 |
| O5 | 1 | +1.466 ± 0.006 | 0.57 ± 0.01 |
| O6 | 1 | +2.039 ± 0.041 | 0.66 ± 0.03 |
| O7 | 1 | +11.798 ± 0.031 | 0.91 ± 0.01 |
| O8 | 1 | +11.291 ± 0.017 | 0.97 ± <0.01 |
| O9 | 1 | +11.750 ± 0.099 | 0.50 ± 0.01 |
| O10 | 1 | +2.468 ± 0.139 | 0.23 ± 0.01 |
| O11 | 1 | +1.653 ± 0.063 | 0.35 ± 0.01 |
| O12 | 1 | +1.702 ± 0.095 | 0.27 ± 0.03 |
| Mn1 | 1 | +5.362 ± 0.184 | 0.44 ± 0.03 |
| Mn2 | 1 | -9.416 ± 0.356 | 0.99 ± 0.01 |
| Mn3 | 1 | +5.652 ± 0.245 | 0.87 ± 0.01 |
| Mn4 | 1 | -9.052 ± 0.437 | 0.12 ± 0.01 |
| Y1 | 1 | +10.569 ± 0.444 | 0.23 ± <0.01 |
| Y2 | 1 | +4.465 ± 0.102 | 0.15 ± 0.02 |
| Y3 | 1 | +5.592 ± 0.181 | 0.21 ± 0.05 |
| Y4 | 1 | +5.427 ± 0.396 | 0.79 ± 0.09 |

| Site | Nucleus | C_Q (MHz) | Lines with no applied or hyperfine field (MHz) |
| --- | --- | --- | --- |
| N1 | ¹⁴N | +0.964 ± 0.054 | 0.638, 0.808 |
| N2 | ¹⁴N | -0.328 ± 0.002 | 0.211, 0.281 |
| N3 | ¹⁴N | +0.943 ± 0.051 | 0.572, 0.843 |
| N4 | ¹⁴N | +0.365 ± 0.028 | 0.188, 0.360 |
| O1 | ¹⁷O | +7.08 ± 0.03 | 1.75, 1.90 |
| O2 | ¹⁷O | -8.04 ± 0.02 | 1.62, 2.27 |
| O3 | ¹⁷O | -6.74 ± 0.10 | 1.40, 1.89 |
| O4 | ¹⁷O | -1.22 ± 0.06 | 0.24, 0.35 |
| O5 | ¹⁷O | -0.908 ± 0.004 | 0.178, 0.258 |
| O6 | ¹⁷O | -1.26 ± 0.03 | 0.26, 0.35 |
| O7 | ¹⁷O | -7.30 ± 0.02 | 1.81, 1.96 |
| O8 | ¹⁷O | -6.99 ± 0.01 | 1.81, 1.86 |
| O9 | ¹⁷O | -7.27 ± 0.06 | 1.36, 2.09 |
| O10 | ¹⁷O | -1.53 ± 0.09 | 0.24, 0.45 |
| O11 | ¹⁷O | -1.02 ± 0.04 | 0.17, 0.30 |
| O12 | ¹⁷O | -1.05 ± 0.06 | 0.17, 0.31 |
| Mn1 | ⁵⁵Mn | +42.8 ± 1.5 | 7.6, 12.4 |
| Mn2 | ⁵⁵Mn | -75.1 ± 2.8 | 19.8, 19.9 |
| Mn3 | ⁵⁵Mn | +45.1 ± 2.0 | 10.9, 12.2 |
| Mn4 | ⁵⁵Mn | -72.2 ± 3.5 | 11.0, 21.6 |

A contact field is the valence coupling A_tot and the core's A_1c together. The table's values are r²SCAN's, but for its last column. At Mn1 the field is (6.617 + (-9.661)) × 10.000 = -30.44 T. A negative field opposes the cell's net magnetic moment. Moments are those inside a sphere round each atom.

| Site | Moment (μB) | Valence part (T) | Core part (T) | Contact field (T) | Largest dipolar part (T) | Contact field in LAK (T) |
| --- | --- | --- | --- | --- | --- | --- |
| C1 | +0.026 | +2.57 | -0.43 | +2.14 ± 0.01 | -0.54 | +2.13 |
| C2 | +0.004 | +0.46 | -0.06 | +0.40 ± <0.01 | -0.23 | +0.40 |
| C3 | +0.020 | +1.77 | -0.33 | +1.44 ± 0.06 | -0.28 | +1.38 |
| C4 | +0.006 | +0.71 | -0.09 | +0.62 ± 0.05 | +0.20 | +0.57 |
| N1 | +0.008 | +0.39 | -0.16 | +0.23 ± 0.40 | -0.39 | +0.63 |
| N2 | +0.015 | +5.18 | -0.05 | +5.13 ± 1.05 | -0.61 | +6.18 |
| N3 | +0.002 | +1.03 | +0.01 | +1.04 ± 0.33 | +0.43 | +1.37 |
| N4 | +0.010 | +2.56 | -0.08 | +2.48 ± 0.54 | +0.40 | +3.02 |
| O1 | +0.006 | +1.38 | -0.07 | +1.31 ± 0.12 | +0.24 | +1.43 |
| O2 | +0.015 | +4.34 | -0.14 | +4.20 ± 0.49 | +0.65 | +4.69 |
| O3 | +0.003 | +0.36 | -0.06 | +0.30 ± 0.03 | +0.19 | +0.33 |
| O4 | +0.031 | +4.28 | -0.52 | +3.76 ± 0.43 | +0.62 | +4.19 |
| O5 | +0.027 | +2.98 | -0.49 | +2.49 ± 0.50 | +0.61 | +2.99 |
| O6 | +0.106 | +14.63 | -1.71 | +12.92 ± 1.17 | -2.10 | +14.09 |
| O7 | +0.004 | +0.43 | -0.08 | +0.35 ± 0.03 | +0.28 | +0.38 |
| O8 | +0.030 | +7.02 | -0.35 | +6.67 ± 0.80 | +1.31 | +7.47 |
| O9 | +0.016 | +3.79 | -0.20 | +3.59 ± 0.29 | +0.57 | +3.88 |
| O10 | +0.044 | +5.00 | -0.76 | +4.24 ± 0.48 | +0.71 | +4.72 |
| O11 | +0.027 | +3.11 | -0.48 | +2.63 ± 0.46 | +0.62 | +3.09 |
| O12 | +0.127 | +16.03 | -2.14 | +13.89 ± 1.74 | +1.46 | +15.63 |
| Mn1 | +4.001 | +66.17 | -96.61 | -30.44 ± 7.89 | -1.07 | -22.55 |
| Mn2 | +3.936 | +79.66 | -94.83 | -15.17 ± 7.88 | +1.22 | -7.29 |
| Mn3 | +3.971 | +69.59 | -95.78 | -26.19 ± 6.41 | -0.92 | -19.78 |
| Mn4 | +3.980 | +72.55 | -95.99 | -23.44 ± 8.22 | +0.40 | -15.22 |
| Y1 | +0.009 | +1.23 | -0.01 | +1.22 ± 0.38 | +0.18 | +1.60 |
| Y2 | +0.003 | +0.99 | +0.00 | +0.99 ± 0.02 | +0.29 | +0.97 |
| Y3 | +0.006 | +0.95 | -0.01 | +0.94 ± 0.12 | +0.23 | +1.06 |
| Y4 | +0.004 | +2.51 | +0.01 | +2.52 ± 0.21 | +0.42 | +2.73 |

### Y2CO5, a competing phase

Within 0.02 Å its space group is C2/c, and its cell of 48 atoms has these vectors in Å, which fix x, y and z: a₁ = (5.7579, -3.3257, -0.0001); a₂ = (5.7579, 3.3257, -0.0001); a₃ = (1.8759, -3.3257, 15.0540). Each atom's number in VASP's tables for this cell (a supercell has its own), its site and its fractional coordinates are:

```
  1 C1    0.95557 0.79443 0.25000
  2 C2    0.33385 0.03955 0.25013
  3 C1    0.04443 0.20557 0.75000
  4 C2    0.28942 0.58398 0.75013
  5 C2    0.71058 0.41602 0.24987
  6 C2    0.66615 0.96045 0.74987
  7 O1    0.87995 0.97375 0.93805
  8 O2    0.90474 0.41463 0.24548
  9 O3    0.28538 0.16734 0.32184
 10 O1    0.12005 0.02625 0.06195
 11 O1    0.53570 0.81800 0.43805
 12 O4    0.09948 0.67686 0.17544
 13 O5    0.79589 0.68539 0.06253
 14 O6    0.23561 0.01439 0.75000
 15 O1    0.46430 0.18200 0.56195
 16 O7    0.42273 0.55865 0.67293
 17 O3    0.71462 0.83266 0.67816
 18 O7    0.38572 0.09566 0.17293
 19 O8    0.79616 0.51788 0.54911
 20 O8    0.53123 0.65472 0.95089
 21 O4    0.90052 0.32314 0.82456
 22 O5    0.12286 0.85842 0.56253
 23 O8    0.46877 0.34528 0.04911
 24 O5    0.20411 0.31461 0.93747
 25 O5    0.87714 0.14158 0.43747
 26 O2    0.33085 0.84978 0.25452
 27 O6    0.76439 0.98561 0.25000
 28 O4    0.99858 0.72508 0.32456
 29 O2    0.66915 0.15022 0.74548
 30 O8    0.20384 0.48212 0.45089
 31 O2    0.09526 0.58537 0.75452
 32 O7    0.61428 0.90434 0.82707
 33 O3    0.34550 0.60722 0.82184
 34 O4    0.00142 0.27492 0.67544
 35 O3    0.65450 0.39278 0.17816
 36 O7    0.57727 0.44135 0.32707
 37 Y1    0.76540 0.03738 0.09241
 38 Y2    0.77237 0.20678 0.59138
 39 Y1    0.55503 0.14219 0.40759
 40 Y1    0.23460 0.96262 0.90759
 41 Y2    0.22763 0.79322 0.40862
 42 Y3    0.43527 0.69428 0.09697
 43 Y3    0.09731 0.53224 0.59697
 44 Y2    0.88460 0.63625 0.90862
 45 Y3    0.56473 0.30572 0.90303
 46 Y3    0.90269 0.46776 0.40303
 47 Y2    0.11540 0.36375 0.09138
 48 Y1    0.44497 0.85781 0.59241
```

| Site | Atoms in the cell | Neighbours (within 1.2 times either atom's nearest, as they are or scaled by covalent radii, with no atom but hydrogen between; a cation among anions lists only those) |
| --- | --- | --- |
| C1 | 2 | 3 O at 1.27–1.28 Å |
| C2 | 4 | 3 O at 1.27–1.29 Å |
| O1 | 4 | 4 Y at 2.27–2.33 Å |
| O2 | 4 | 1 C at 1.27 Å; 2 Y at 2.43–2.47 Å |
| O3 | 4 | 1 C at 1.28 Å; 2 Y at 2.37–2.39 Å |
| O4 | 4 | 1 C at 1.28 Å; 2 Y at 2.36–2.40 Å |
| O5 | 4 | 4 Y at 2.27–2.32 Å |
| O6 | 2 | 1 C at 1.27 Å; 2 Y at 2.47 Å |
| O7 | 4 | 1 C at 1.29 Å; 3 Y at 2.40–2.75 Å |
| O8 | 4 | 4 Y at 2.20–2.32 Å |
| Y1 | 4 | 7 O at 2.25–2.47 Å |
| Y2 | 4 | 7 O at 2.24–2.43 Å |
| Y3 | 4 | 8 O at 2.20–2.75 Å |

The main run is in r²SCAN, on a 4×4×2 mesh of k-points. Its settings, its last cycles and its gradients are:

```
ENCUT = 600
LASPH = True
EDIFF = 9.6e-06
ISMEAR = 0
SIGMA = 0.03
METAGGA = R2SCAN
LEFG = True

       N       E                     dE             d eps       ncg     rms          rms(c)
DAV:   6    -0.632380908450E+03   -0.45225E-04   -0.10865E-03 11288   0.135E-01    0.102E-01
DAV:   7    -0.632380832956E+03    0.75494E-04   -0.40412E-04 11672   0.778E-02    0.348E-02
DAV:   8    -0.632380838659E+03   -0.57033E-05   -0.94390E-05 10384   0.364E-02
   1 F= -.63238084E+03 E0= -.63238084E+03  d E =-.154188E-31

Electric field gradients (V/A^2)
---------------------------------------------------------------------
 ion       V_xx      V_yy      V_zz      V_xy      V_xz      V_yz
---------------------------------------------------------------------
   1      37.466   -20.753   -16.713    -0.000     0.579    -0.001
   2      -5.790    23.089   -17.299   -25.123    -0.212    -0.378
   3      37.466   -20.753   -16.713    -0.000     0.579    -0.001
   4      -5.790    23.090   -17.300    25.123    -0.209     0.382
   5      -5.790    23.090   -17.300    25.123    -0.209     0.382
   6      -5.790    23.089   -17.299   -25.123    -0.212    -0.378
   7       1.164     3.754    -4.918     0.680    -1.522    -2.440
   8      75.691    24.525  -100.216   -43.898   -10.175     6.407
   9     -46.022   -18.180    64.202   -23.871    90.028    52.572
  10       1.164     3.754    -4.918     0.680    -1.522    -2.440
  11       1.164     3.754    -4.918    -0.681    -1.522     2.433
  12      -7.451   -69.192    76.643    -0.286    -1.032    96.482
  13       4.066     1.709    -5.775     1.179    -3.634     0.302
  14      -0.073   100.318  -100.245    -0.000     1.141    -0.004
  15       1.164     3.754    -4.918    -0.681    -1.522     2.433
  16     -61.320   -26.872    88.193    30.336   -74.316    42.718
  17     -46.022   -18.180    64.202   -23.871    90.028    52.572
  18     -61.320   -26.868    88.188   -30.336   -74.317   -42.719
  19      15.211    14.898   -30.108    -0.696     3.260    -2.171
  20      15.210    14.898   -30.108     0.695     3.260     2.168
  21      -7.451   -69.192    76.643    -0.286    -1.032    96.482
  22       4.067     1.708    -5.775    -1.179    -3.634    -0.311
  23      15.210    14.898   -30.108     0.695     3.260     2.168
  24       4.066     1.709    -5.775     1.179    -3.634     0.302
  25       4.067     1.708    -5.775    -1.179    -3.634    -0.311
  26      75.689    24.526  -100.214    43.898   -10.175    -6.408
  27      -0.073   100.318  -100.245    -0.000     1.141    -0.004
  28      -7.449   -69.190    76.640     0.287    -1.032   -96.488
  29      75.689    24.526  -100.214    43.898   -10.175    -6.408
  30      15.211    14.898   -30.108    -0.696     3.260    -2.171
  31      75.691    24.525  -100.216   -43.898   -10.175     6.407
  32     -61.320   -26.868    88.188   -30.336   -74.317   -42.719
  33     -46.023   -18.180    64.203    23.871    90.027   -52.576
  34      -7.449   -69.190    76.640     0.287    -1.032   -96.488
  35     -46.023   -18.180    64.203    23.871    90.027   -52.576
  36     -61.320   -26.872    88.193    30.336   -74.316    42.718
  37     -14.885    14.118     0.767     0.559     2.170   -16.910
  38       9.039    -2.995    -6.044    10.064    -8.524    -5.306
  39     -14.885    14.119     0.765    -0.559     2.171    16.908
  40     -14.885    14.118     0.767     0.559     2.170   -16.910
  41       9.039    -2.995    -6.044    10.064    -8.524    -5.306
  42      32.379    19.150   -51.529    14.937    24.200    12.112
  43      32.380    19.151   -51.530   -14.937    24.201   -12.112
  44       9.040    -2.997    -6.042   -10.064    -8.524     5.305
  45      32.379    19.150   -51.529    14.937    24.200    12.112
  46      32.380    19.151   -51.530   -14.937    24.201   -12.112
  47       9.040    -2.997    -6.042   -10.064    -8.524     5.305
  48     -14.885    14.119     0.765    -0.559     2.171    16.908
```

For an error bar it is repeated in LAK, on a 4×4×2 mesh of k-points. Its settings, its last cycles and its gradients are:

```
ENCUT = 600
LASPH = True
EDIFF = 9.6e-06
ISMEAR = 0
SIGMA = 0.03
METAGGA = LAK
LEFG = True

       N       E                     dE             d eps       ncg     rms          rms(c)
DAV:   7    -0.152291208000E+03   -0.27974E-03   -0.77707E-04 11536   0.955E-02    0.606E-02
DAV:   8    -0.152291291896E+03   -0.83896E-04   -0.14661E-04 10104   0.606E-02    0.200E-02
DAV:   9    -0.152291290852E+03    0.10443E-05   -0.45022E-05  7848   0.243E-02
   1 F= -.15229129E+03 E0= -.15229129E+03  d E =-.111706E-40

Electric field gradients (V/A^2)
---------------------------------------------------------------------
 ion       V_xx      V_yy      V_zz      V_xy      V_xz      V_yz
---------------------------------------------------------------------
   1      38.050   -20.959   -17.090     0.000     0.587    -0.000
   2      -5.812    23.463   -17.651   -25.472    -0.197    -0.374
   3      38.050   -20.959   -17.090     0.000     0.587    -0.000
   4      -5.812    23.462   -17.651    25.472    -0.195     0.378
   5      -5.812    23.462   -17.651    25.472    -0.195     0.378
   6      -5.812    23.463   -17.651   -25.472    -0.197    -0.374
   7       1.143     3.649    -4.792     0.700    -1.519    -2.404
   8      76.428    25.131  -101.559   -44.017   -10.170     6.405
   9     -45.041   -19.117    64.158   -22.325    89.455    52.257
  10       1.143     3.649    -4.792     0.700    -1.519    -2.404
  11       1.143     3.649    -4.792    -0.700    -1.519     2.399
  12      -9.122   -67.548    76.670    -0.192    -1.056    95.977
  13       3.973     1.632    -5.605     1.235    -3.629     0.293
  14       0.371   101.109  -101.480    -0.000     1.134    -0.003
  15       1.143     3.649    -4.792    -0.700    -1.519     2.399
  16     -60.659   -27.622    88.280    29.062   -74.024    42.538
  17     -45.041   -19.117    64.158   -22.325    89.455    52.257
  18     -60.658   -27.618    88.276   -29.062   -74.024   -42.540
  19      14.749    14.625   -29.374    -0.525     3.104    -2.102
  20      14.749    14.625   -29.375     0.525     3.104     2.101
  21      -9.122   -67.548    76.670    -0.192    -1.056    95.977
  22       3.973     1.631    -5.605    -1.235    -3.629    -0.300
  23      14.749    14.625   -29.375     0.525     3.104     2.101
  24       3.973     1.632    -5.605     1.235    -3.629     0.293
  25       3.973     1.631    -5.605    -1.235    -3.629    -0.300
  26      76.425    25.132  -101.557    44.016   -10.170    -6.406
  27       0.371   101.109  -101.480    -0.000     1.134    -0.003
  28      -9.120   -67.546    76.666     0.192    -1.056   -95.981
  29      76.425    25.132  -101.557    44.016   -10.170    -6.406
  30      14.749    14.625   -29.374    -0.525     3.104    -2.102
  31      76.428    25.131  -101.559   -44.017   -10.170     6.405
  32     -60.658   -27.618    88.276   -29.062   -74.024   -42.540
  33     -45.042   -19.117    64.159    22.325    89.454   -52.260
  34      -9.120   -67.546    76.666     0.192    -1.056   -95.981
  35     -45.042   -19.117    64.159    22.325    89.454   -52.260
  36     -60.659   -27.622    88.280    29.062   -74.024    42.538
  37     -15.455    12.066     3.389     0.169     1.891   -17.026
  38       7.826    -3.908    -3.918     9.792    -8.637    -5.217
  39     -15.455    12.067     3.388    -0.169     1.892    17.025
  40     -15.455    12.066     3.389     0.169     1.891   -17.026
  41       7.826    -3.908    -3.918     9.792    -8.637    -5.217
  42      29.693    17.539   -47.232    13.990    25.268    12.771
  43      29.693    17.540   -47.234   -13.989    25.269   -12.771
  44       7.826    -3.909    -3.917    -9.792    -8.637     5.216
  45      29.693    17.539   -47.232    13.990    25.268    12.771
  46      29.693    17.540   -47.234   -13.989    25.269   -12.771
  47       7.826    -3.909    -3.917    -9.792    -8.637     5.216
  48     -15.455    12.067     3.388    -0.169     1.892    17.025
```

At O4, atom 12 of the table, the tensor's principal values are -7.46, -117.21 and 124.67 V/Å². As 1 V/Å² is 10²⁰ V/m², Vzz = 12.467×10²¹ V/m², and η = |-0.746 − (-11.721)|/12.467 = 0.88. Its coupling is C_Q = eQVzz/h = 0.02418 × (-25.6) × (12.467) = -7.717 MHz.

| Site | Atoms | Vzz (10²¹ V/m²) | η |
| --- | --- | --- | --- |
| C1 | 2 | +3.747 ± 0.058 | 0.11 ± 0.01 |
| C2 | 4 | +3.763 ± 0.058 | 0.08 ± <0.01 |
| O1 | 4 | -0.580 ± 0.013 | 0.62 ± 0.01 |
| O2 | 4 | +10.163 ± 0.080 | 0.99 ± 0.01 |
| O3 | 4 | +12.352 ± 0.014 | 0.93 ± 0.03 |
| O4 | 4 | +12.467 ± 0.006 | 0.88 ± 0.03 |
| O5 | 4 | -0.702 ± 0.014 | 0.58 ± 0.02 |
| O6 | 2 | +10.032 ± 0.117 | 1.00 ± 0.01 |
| O7 | 4 | +12.433 ± 0.004 | 0.85 ± 0.02 |
| O8 | 4 | -3.044 ± 0.075 | 0.06 ± 0.01 |
| Y1 | 4 | +2.564 ± 0.031 | 0.23 ± 0.02 |
| Y2 | 4 | +1.880 ± 0.079 | 0.08 ± 0.03 |
| Y3 | 4 | -5.883 ± 0.307 | 0.68 ± 0.02 |

| Site | Nucleus | C_Q (MHz) | Lines with no applied or hyperfine field (MHz) |
| --- | --- | --- | --- |
| O1 | ¹⁷O | +0.359 ± 0.008 | 0.073, 0.101 |
| O2 | ¹⁷O | -6.29 ± 0.05 | 1.65, 1.67 |
| O3 | ¹⁷O | -7.65 ± 0.01 | 1.93, 2.05 |
| O4 | ¹⁷O | -7.72 ± <0.01 | 1.88, 2.08 |
| O5 | ¹⁷O | +0.435 ± 0.009 | 0.086, 0.123 |
| O6 | ¹⁷O | -6.21 ± 0.07 | 1.64, 1.64 |
| O7 | ¹⁷O | -7.70 ± <0.01 | 1.84, 2.09 |
| O8 | ¹⁷O | +1.88 ± 0.05 | 0.28, 0.56 |

### MnO, a competing phase

Within 0.02 Å its space group is Fm-3m, and its cell of 2 atoms has these vectors in Å, which fix x, y and z: a₁ = (0.0000, 2.2185, 2.2185); a₂ = (2.2185, 0.0000, 2.2185); a₃ = (2.2185, 2.2185, 0.0000). Each atom's number in VASP's tables for this cell (a supercell has its own), its site and its fractional coordinates are:

```
  1 O1    0.50000 0.50000 0.50000
  2 Mn1   0.00000 0.00000 0.00000
```

| Site | Atoms in the cell | Neighbours (within 1.2 times either atom's nearest, as they are or scaled by covalent radii, with no atom but hydrogen between; a cation among anions lists only those) |
| --- | --- | --- |
| O1 | 1 | 6 Mn at 2.22 Å |
| Mn1 | 1 | 6 O at 2.22 Å |

The main run is in r²SCAN, on a 16×16×16 mesh of k-points. Its settings, its last cycles and its gradients are:

```
ENCUT = 600
LASPH = True
EDIFF = 4e-07
ISMEAR = 0
SIGMA = 0.1
ISPIN = 2
METAGGA = R2SCAN
LEFG = True
LHYPERFINE = True
NGYROMAG = 1 1

       N       E                     dE             d eps       ncg     rms          rms(c)
DAV:  19    -0.261380630475E+02   -0.32597E-05   -0.11184E-07  8376   0.144E-02    0.917E-04
DAV:  20    -0.261380637058E+02   -0.65832E-06   -0.44663E-08  8024   0.519E-03    0.522E-04
DAV:  21    -0.261380635468E+02    0.15903E-06   -0.40255E-08  8028   0.772E-03
   1 F= -.26138064E+02 E0= -.26137967E+02  d E =-.192499E-03  mag=     4.9991

Electric field gradients (V/A^2)
---------------------------------------------------------------------
 ion       V_xx      V_yy      V_zz      V_xy      V_xz      V_yz
---------------------------------------------------------------------
   1       0.000     0.000    -0.000    -0.001    -0.001    -0.001
   2       0.000     0.000    -0.000     0.000     0.000     0.000
```

For an error bar it is repeated in LAK, on a 16×16×16 mesh of k-points. Its settings, its last cycles and its gradients are:

```
ENCUT = 600
LASPH = True
EDIFF = 4e-07
ISMEAR = 0
SIGMA = 0.1
ISPIN = 2
METAGGA = LAK
LEFG = True
LHYPERFINE = True
NGYROMAG = 1 1

       N       E                     dE             d eps       ncg     rms          rms(c)
DAV:  18    -0.939622934481E+01   -0.22450E-04   -0.32668E-06 17196   0.315E-02    0.275E-03
DAV:  19    -0.939623331028E+01   -0.39655E-05   -0.12349E-07  9712   0.851E-03    0.143E-03
DAV:  20    -0.939623345436E+01   -0.14408E-06   -0.11195E-07  8504   0.157E-02
   1 F= -.93962335E+01 E0= -.93962268E+01  d E =-.133392E-04  mag=     5.0000

Electric field gradients (V/A^2)
---------------------------------------------------------------------
 ion       V_xx      V_yy      V_zz      V_xy      V_xz      V_yz
---------------------------------------------------------------------
   1       0.000     0.000    -0.000    -0.001    -0.001    -0.001
   2       0.000     0.000    -0.000     0.000     0.000     0.000
```

In r²SCAN, every nucleus was given a gyromagnetic ratio of 1 MHz/T, so a coupling in MHz, times half of the cell's moment of 4.999 μB, is a field in tesla.

```
Fermi contact (isotropic) hyperfine coupling parameter (MHz)
 -------------------------------------------------------------
  ion      A_pw      A_1PS     A_1AE     A_1c      A_tot
 -------------------------------------------------------------
   1       1.638     1.643    11.605    -1.118    11.600
   2      23.273    23.271    27.665   -38.541    27.666

Dipolar hyperfine coupling parameters (MHz)
 ---------------------------------------------------------------------
  ion      A_xx      A_yy      A_zz      A_xy      A_xz      A_yz
 ---------------------------------------------------------------------
   1       0.000     0.000    -0.000     0.000     0.000     0.000
   2       0.000     0.000    -0.000    -0.000    -0.000    -0.000
```

In LAK, every nucleus was given a gyromagnetic ratio of 1 MHz/T, so a coupling in MHz, times half of the cell's moment of 5.000 μB, is a field in tesla.

```
Fermi contact (isotropic) hyperfine coupling parameter (MHz)
 -------------------------------------------------------------
  ion      A_pw      A_1PS     A_1AE     A_1c      A_tot
 -------------------------------------------------------------
   1       1.771     1.777    12.332    -1.228    12.327
   2      23.458    23.444    31.696   -38.622    31.711

Dipolar hyperfine coupling parameters (MHz)
 ---------------------------------------------------------------------
  ion      A_xx      A_yy      A_zz      A_xy      A_xz      A_yz
 ---------------------------------------------------------------------
   1       0.000     0.000    -0.000     0.000     0.000     0.000
   2       0.000     0.000    -0.000    -0.000    -0.000    -0.000
```

Every gradient is under 0.005×10²¹ V/m², which is the numerical noise.

| Site | Atoms | Vzz (10²¹ V/m²) | η |
| --- | --- | --- | --- |
| O1 | 1 | +0.000 ± <0.001 | none |
| Mn1 | 1 | +0.000 ± <0.001 | none |

A contact field is the valence coupling A_tot and the core's A_1c together. The table's values are r²SCAN's, but for its last column. At Mn1 the field is (27.666 + (-38.541)) × 2.500 = -27.18 T. A negative field opposes the cell's net magnetic moment. Moments are those inside a sphere round each atom.

| Site | Moment (μB) | Valence part (T) | Core part (T) | Contact field (T) | Largest dipolar part (T) | Contact field in LAK (T) |
| --- | --- | --- | --- | --- | --- | --- |
| O1 | +0.261 | +28.99 | -2.79 | +26.20 ± 1.55 | +0.00 | +27.75 |
| Mn1 | +4.264 | +69.15 | -96.34 | -27.18 ± 9.91 | +0.00 | -17.28 |

### Y2O3, a competing phase

Within 0.02 Å its space group is Ia-3, and its cell of 40 atoms has these vectors in Å, which fix x, y and z: a₁ = (-5.2951, 5.2951, 5.2951); a₂ = (5.2951, -5.2951, 5.2951); a₃ = (5.2951, 5.2951, -5.2951). Each atom's number in VASP's tables for this cell (a supercell has its own), its site and its fractional coordinates are:

```
  1 O1    0.22924 0.27196 0.76084
  2 O1    0.01112 0.46840 0.73916
  3 O1    0.27076 0.03160 0.04272
  4 O1    0.73916 0.01112 0.46840
  5 O1    0.27196 0.76084 0.22924
  6 O1    0.22804 0.45728 0.48888
  7 O1    0.45728 0.48888 0.22804
  8 O1    0.46840 0.73916 0.01112
  9 O1    0.04272 0.27076 0.03160
 10 O1    0.03160 0.04272 0.27076
 11 O1    0.76084 0.22924 0.27196
 12 O1    0.48888 0.22804 0.45728
 13 O1    0.77076 0.72804 0.23916
 14 O1    0.98888 0.53160 0.26084
 15 O1    0.72924 0.96840 0.95728
 16 O1    0.26084 0.98888 0.53160
 17 O1    0.51112 0.77196 0.54272
 18 O1    0.23916 0.77076 0.72804
 19 O1    0.96840 0.95728 0.72924
 20 O1    0.95728 0.72924 0.96840
 21 O1    0.53160 0.26084 0.98888
 22 O1    0.54272 0.51112 0.77196
 23 O1    0.77196 0.54272 0.51112
 24 O1    0.72804 0.23916 0.77076
 25 Y1    0.71759 0.75000 0.46759
 26 Y1    0.25000 0.03241 0.78241
 27 Y1    0.46759 0.71759 0.75000
 28 Y1    0.75000 0.46759 0.71759
 29 Y1    0.03241 0.78241 0.25000
 30 Y1    0.78241 0.25000 0.03241
 31 Y1    0.28241 0.25000 0.53241
 32 Y1    0.75000 0.96759 0.21759
 33 Y1    0.53241 0.28241 0.25000
 34 Y1    0.25000 0.53241 0.28241
 35 Y1    0.96759 0.21759 0.75000
 36 Y1    0.21759 0.75000 0.96759
 37 Y2    0.50000 0.50000 0.00000
 38 Y2    0.00000 0.00000 0.00000
 39 Y2    0.00000 0.50000 0.50000
 40 Y2    0.50000 0.00000 0.50000
```

| Site | Atoms in the cell | Neighbours (within 1.2 times either atom's nearest, as they are or scaled by covalent radii, with no atom but hydrogen between; a cation among anions lists only those) |
| --- | --- | --- |
| O1 | 24 | 4 Y at 2.24–2.33 Å |
| Y1 | 12 | 6 O at 2.24–2.33 Å |
| Y2 | 4 | 6 O at 2.28 Å |

The main run is in r²SCAN, on a 3×3×3 mesh of k-points. Its settings, its last cycles and its gradients are:

```
ENCUT = 600
LASPH = True
EDIFF = 8e-06
ISMEAR = 0
SIGMA = 0.03
METAGGA = R2SCAN
LEFG = True

       N       E                     dE             d eps       ncg     rms          rms(c)
DAV:   5    -0.624492601521E+03    0.10314E-02   -0.10866E-02  2368   0.414E-01    0.992E-02
DAV:   6    -0.624492593081E+03    0.84392E-05   -0.83079E-04  2304   0.105E-01    0.458E-02
DAV:   7    -0.624492599475E+03   -0.63937E-05   -0.74701E-05  2056   0.299E-02
   1 F= -.62449260E+03 E0= -.62449260E+03  d E =-.187314E-21

Electric field gradients (V/A^2)
---------------------------------------------------------------------
 ion       V_xx      V_yy      V_zz      V_xy      V_xz      V_yz
---------------------------------------------------------------------
   1       7.833     2.333   -10.166     8.012    -3.577    -2.120
   2       7.830     2.334   -10.164     8.015     3.569     2.117
   3       7.833     2.331   -10.164    -8.029     3.567    -2.122
   4     -10.165     7.830     2.335     3.563     2.118     8.020
   5       2.334   -10.166     7.833    -2.126     8.017    -3.576
   6       2.333   -10.165     7.831     2.113    -8.017    -3.571
   7     -10.165     7.831     2.333    -3.576     2.118    -8.017
   8       2.335   -10.164     7.829     2.112     8.021     3.570
   9     -10.165     7.834     2.331     3.561    -2.123    -8.023
  10       2.331   -10.165     7.834    -2.128    -8.023     3.566
  11     -10.165     7.832     2.333    -3.582    -2.120     8.018
  12       7.831     2.334   -10.165    -8.022    -3.571     2.118
  13       7.833     2.333   -10.166     8.012    -3.577    -2.120
  14       7.830     2.334   -10.164     8.015     3.569     2.117
  15       7.833     2.331   -10.164    -8.029     3.567    -2.122
  16     -10.165     7.830     2.335     3.563     2.118     8.020
  17       7.831     2.334   -10.165    -8.022    -3.571     2.118
  18     -10.165     7.832     2.333    -3.582    -2.120     8.018
  19       2.331   -10.165     7.834    -2.128    -8.023     3.566
  20     -10.165     7.834     2.331     3.561    -2.123    -8.023
  21       2.335   -10.164     7.829     2.112     8.021     3.570
  22     -10.165     7.831     2.333    -3.576     2.118    -8.017
  23       2.333   -10.165     7.831     2.113    -8.017    -3.571
  24       2.334   -10.166     7.833    -2.126     8.017    -3.576
  25     -27.408    15.992    11.416    -0.001   -48.247    -0.001
  26      15.993    11.415   -27.408    -0.003     0.000    48.248
  27      11.417   -27.408    15.991   -48.248     0.001     0.001
  28      15.992    11.416   -27.408    -0.000    -0.001   -48.247
  29      11.414   -27.409    15.994    48.246    -0.002    -0.002
  30     -27.408    15.993    11.415    -0.004    48.248    -0.000
  31     -27.408    15.992    11.416    -0.001   -48.247    -0.001
  32      15.993    11.415   -27.408    -0.003     0.000    48.248
  33      11.417   -27.408    15.991   -48.248     0.001     0.001
  34      15.992    11.416   -27.408    -0.000    -0.001   -48.247
  35      11.414   -27.409    15.994    48.246    -0.002    -0.002
  36     -27.408    15.993    11.415    -0.004    48.248    -0.000
  37      -0.003     0.002     0.001   -56.775   -56.771    56.767
  38      -0.001    -0.000     0.001    56.763    56.767    56.767
  39       0.003    -0.004     0.001   -56.775    56.767   -56.772
  40       0.001     0.002    -0.003    56.765   -56.774   -56.774
```

For an error bar it is repeated in LAK, on a 3×3×3 mesh of k-points. Its settings, its last cycles and its gradients are:

```
ENCUT = 600
LASPH = True
EDIFF = 8e-06
ISMEAR = 0
SIGMA = 0.03
METAGGA = LAK
LEFG = True

       N       E                     dE             d eps       ncg     rms          rms(c)
DAV:   8    -0.707228562292E+01    0.18583E-03   -0.11141E-04  2200   0.397E-02    0.982E-03
DAV:   9    -0.707225593846E+01    0.29684E-04   -0.54114E-06  1136   0.114E-02    0.281E-03
DAV:  10    -0.707226066238E+01   -0.47239E-05   -0.22002E-06  1120   0.963E-03
   1 F= -.70722607E+01 E0= -.70722607E+01  d E =-.382565E-24

Electric field gradients (V/A^2)
---------------------------------------------------------------------
 ion       V_xx      V_yy      V_zz      V_xy      V_xz      V_yz
---------------------------------------------------------------------
   1       8.221     2.710   -10.931     8.520    -3.326    -2.268
   2       8.219     2.711   -10.930     8.522     3.319     2.265
   3       8.221     2.709   -10.930    -8.535     3.317    -2.270
   4     -10.931     8.218     2.712     3.314     2.266     8.527
   5       2.711   -10.932     8.221    -2.273     8.524    -3.325
   6       2.710   -10.930     8.220     2.262    -8.524    -3.322
   7     -10.930     8.220     2.711    -3.326     2.266    -8.524
   8       2.712   -10.930     8.218     2.261     8.527     3.320
   9     -10.931     8.222     2.709     3.313    -2.270    -8.530
  10       2.709   -10.930     8.222    -2.275    -8.530     3.317
  11     -10.931     8.220     2.711    -3.331    -2.268     8.525
  12       8.220     2.711   -10.931    -8.529    -3.321     2.266
  13       8.221     2.710   -10.931     8.520    -3.326    -2.268
  14       8.219     2.711   -10.930     8.522     3.319     2.265
  15       8.221     2.709   -10.930    -8.535     3.317    -2.270
  16     -10.931     8.218     2.712     3.314     2.266     8.527
  17       8.220     2.711   -10.931    -8.529    -3.321     2.266
  18     -10.931     8.220     2.711    -3.331    -2.268     8.525
  19       2.709   -10.930     8.222    -2.275    -8.530     3.317
  20     -10.931     8.222     2.709     3.313    -2.270    -8.530
  21       2.712   -10.930     8.218     2.261     8.527     3.320
  22     -10.930     8.220     2.711    -3.326     2.266    -8.524
  23       2.710   -10.930     8.220     2.262    -8.524    -3.322
  24       2.711   -10.932     8.221    -2.273     8.524    -3.325
  25     -32.674    20.998    11.676    -0.001   -56.030    -0.001
  26      20.999    11.676   -32.675    -0.003    -0.000    56.030
  27      11.677   -32.674    20.997   -56.031     0.001     0.000
  28      20.998    11.676   -32.674    -0.001    -0.002   -56.030
  29      11.675   -32.675    21.000    56.029    -0.002    -0.002
  30     -32.675    20.999    11.676    -0.004    56.030    -0.000
  31     -32.674    20.998    11.676    -0.001   -56.030    -0.001
  32      20.999    11.676   -32.675    -0.003    -0.000    56.030
  33      11.677   -32.674    20.997   -56.031     0.001     0.000
  34      20.998    11.676   -32.674    -0.001    -0.002   -56.030
  35      11.675   -32.675    21.000    56.029    -0.002    -0.002
  36     -32.675    20.999    11.676    -0.004    56.030    -0.000
  37      -0.003     0.002     0.001   -65.146   -65.142    65.138
  38      -0.001    -0.000     0.001    65.134    65.138    65.137
  39       0.002    -0.003     0.001   -65.146    65.137   -65.143
  40       0.001     0.001    -0.002    65.136   -65.145   -65.144
```

At O1, atom 1 of the table, the tensor's principal values are -3.38, -10.88 and 14.26 V/Å². As 1 V/Å² is 10²⁰ V/m², Vzz = 1.426×10²¹ V/m², and η = |-0.338 − (-1.088)|/1.426 = 0.53. Its coupling is C_Q = eQVzz/h = 0.02418 × (-25.6) × (1.426) = -0.883 MHz.

| Site | Atoms | Vzz (10²¹ V/m²) | η |
| --- | --- | --- | --- |
| O1 | 24 | +1.426 ± 0.079 | 0.53 ± 0.01 |
| Y1 | 12 | -6.000 ± 1.076 | 0.47 ± 0.06 |
| Y2 | 4 | +11.354 ± 1.674 | 0.00 ± <0.01 |

| Site | Nucleus | C_Q (MHz) | Lines with no applied or hyperfine field (MHz) |
| --- | --- | --- | --- |
| O1 | ¹⁷O | -0.883 ± 0.049 | 0.167, 0.252 |

### N2, a competing phase

Within 0.02 Å its space group is Pa-3, and its cell of 8 atoms has these vectors in Å, which fix x, y and z: a₁ = (5.4787, 0.0000, 0.0000); a₂ = (0.0000, 5.4787, 0.0000); a₃ = (0.0000, 0.0000, 5.4787). Each atom's number in VASP's tables for this cell (a supercell has its own), its site and its fractional coordinates are:

```
  1 N1    0.05779 0.05779 0.05779
  2 N1    0.44221 0.94221 0.55779
  3 N1    0.55779 0.44221 0.94221
  4 N1    0.94221 0.55779 0.44221
  5 N1    0.94221 0.94221 0.94221
  6 N1    0.55779 0.05779 0.44221
  7 N1    0.44221 0.55779 0.05779
  8 N1    0.05779 0.44221 0.55779
```

| Site | Atoms in the cell | Neighbours (within 1.2 times either atom's nearest, as they are or scaled by covalent radii, with no atom but hydrogen between; a cation among anions lists only those) |
| --- | --- | --- |
| N1 | 8 | 1 N at 1.10 Å |

The main run is in r²SCAN, on a 4×4×4 mesh of k-points. Its settings, its last cycles and its gradients are:

```
ENCUT = 600
LASPH = True
EDIFF = 1.6e-06
ISMEAR = 0
SIGMA = 0.03
METAGGA = R2SCAN
LEFG = True

       N       E                     dE             d eps       ncg     rms          rms(c)
DAV:   5    -0.736827617793E+02   -0.20865E-04   -0.29573E-05   840   0.458E-02    0.587E-03
DAV:   6    -0.736827669661E+02   -0.51867E-05   -0.47193E-06   748   0.234E-02    0.273E-03
DAV:   7    -0.736827672005E+02   -0.23444E-06   -0.22920E-07   324   0.788E-03
   1 F= -.73682767E+02 E0= -.73682767E+02  d E =-.109734E-10

Electric field gradients (V/A^2)
---------------------------------------------------------------------
 ion       V_xx      V_yy      V_zz      V_xy      V_xz      V_yz
---------------------------------------------------------------------
   1       0.000    -0.000     0.000   -56.910   -56.910   -56.910
   2       0.000     0.000    -0.000   -56.910    56.910    56.910
   3       0.000    -0.000     0.000    56.910    56.910   -56.910
   4       0.000    -0.000    -0.000    56.910   -56.910    56.910
   5       0.000     0.000    -0.000   -56.910   -56.910   -56.910
   6       0.000     0.000     0.000   -56.910    56.910    56.910
   7      -0.000     0.000    -0.000    56.910    56.910   -56.910
   8       0.000    -0.000     0.000    56.910   -56.910    56.910
```

For an error bar it is repeated in LAK, on a 4×4×4 mesh of k-points. Its settings, its last cycles and its gradients are:

```
ENCUT = 600
LASPH = True
EDIFF = 1.6e-06
ISMEAR = 0
SIGMA = 0.03
METAGGA = LAK
LEFG = True

       N       E                     dE             d eps       ncg     rms          rms(c)
DAV:   5    -0.672370273644E+02   -0.77291E-04   -0.66981E-04   756   0.253E-01    0.106E-02
DAV:   6    -0.672370257641E+02    0.16003E-05   -0.23430E-05   912   0.494E-02    0.670E-03
DAV:   7    -0.672370256179E+02    0.14615E-06   -0.36056E-06   632   0.187E-02
   1 F= -.67237026E+02 E0= -.67237026E+02  d E =-.367585E-11

Electric field gradients (V/A^2)
---------------------------------------------------------------------
 ion       V_xx      V_yy      V_zz      V_xy      V_xz      V_yz
---------------------------------------------------------------------
   1       0.000    -0.000     0.000   -55.363   -55.363   -55.363
   2       0.000    -0.000    -0.000   -55.363    55.363    55.363
   3       0.000    -0.000     0.000    55.363    55.363   -55.363
   4       0.000    -0.000    -0.000    55.363   -55.363    55.363
   5       0.000    -0.000    -0.000   -55.363   -55.363   -55.363
   6      -0.000    -0.000     0.000   -55.363    55.363    55.363
   7      -0.000     0.000    -0.000    55.363    55.363   -55.363
   8      -0.000    -0.000     0.000    55.363   -55.363    55.363
```

At N1, atom 1 of the table, the tensor's principal values are 56.91, 56.91 and -113.82 V/Å². As 1 V/Å² is 10²⁰ V/m², Vzz = -11.382×10²¹ V/m², and η = |5.691 − (5.691)|/11.382 = 0.00. Its coupling is C_Q = eQVzz/h = 0.02418 × (20.44) × (-11.382) = -5.625 MHz.

| Site | Atoms | Vzz (10²¹ V/m²) | η |
| --- | --- | --- | --- |
| N1 | 8 | -11.382 ± 0.309 | 0.00 ± <0.01 |

| Site | Nucleus | C_Q (MHz) | Lines with no applied or hyperfine field (MHz) |
| --- | --- | --- | --- |
| N1 | ¹⁴N | -5.63 ± 0.15 | 4.22, 4.22 |

### C, a competing phase

Within 0.02 Å its space group is P63/mmc, and its cell of 4 atoms has these vectors in Å, which fix x, y and z: a₁ = (2.4550, 0.0000, 0.0000); a₂ = (-1.2275, 2.1261, 0.0000); a₃ = (0.0000, 0.0000, 6.6974). Each atom's number in VASP's tables for this cell (a supercell has its own), its site and its fractional coordinates are:

```
  1 C1    0.00000 0.00000 0.25000
  2 C1    0.00000 0.00000 0.75000
  3 C2    0.33333 0.66667 0.25000
  4 C2    0.66667 0.33333 0.75000
```

| Site | Atoms in the cell | Neighbours (within 1.2 times either atom's nearest, as they are or scaled by covalent radii, with no atom but hydrogen between; a cation among anions lists only those) |
| --- | --- | --- |
| C1 | 2 | 3 C at 1.42 Å |
| C2 | 2 | 3 C at 1.42 Å |

The main run is in r²SCAN, on a 19×19×6 mesh of k-points. Its settings, its last cycles and its gradients are:

```
ENCUT = 600
LASPH = True
EDIFF = 8e-07
ISMEAR = 0
SIGMA = 0.1
METAGGA = R2SCAN
LEFG = True

       N       E                     dE             d eps       ncg     rms          rms(c)
DAV:   4    -0.398598874765E+02   -0.59558E-05   -0.10619E-04  7264   0.996E-02    0.152E-02
DAV:   5    -0.398598887403E+02   -0.12638E-05   -0.20373E-06  7160   0.180E-02    0.197E-03
DAV:   6    -0.398598889370E+02   -0.19666E-06   -0.15507E-07  5336   0.503E-03
   1 F= -.39859889E+02 E0= -.39859887E+02  d E =-.365043E-05

Electric field gradients (V/A^2)
---------------------------------------------------------------------
 ion       V_xx      V_yy      V_zz      V_xy      V_xz      V_yz
---------------------------------------------------------------------
   1     -14.646   -14.645    29.290     0.001     0.000     0.000
   2     -14.646   -14.645    29.290     0.001     0.000     0.000
   3     -13.566   -13.565    27.131     0.001     0.000     0.000
   4     -13.566   -13.565    27.131     0.001     0.000     0.000
```

For an error bar it is repeated in LAK, on a 19×19×6 mesh of k-points. Its settings, its last cycles and its gradients are:

```
ENCUT = 600
LASPH = True
EDIFF = 8e-07
ISMEAR = 0
SIGMA = 0.1
METAGGA = LAK
LEFG = True

       N       E                     dE             d eps       ncg     rms          rms(c)
DAV:   4    -0.379254719501E+02    0.32968E-05   -0.27364E-04  7272   0.168E-01    0.243E-02
DAV:   5    -0.379254744112E+02   -0.24612E-05   -0.22752E-05  6680   0.562E-02    0.247E-03
DAV:   6    -0.379254743369E+02    0.74329E-07   -0.65684E-07  6344   0.988E-03
   1 F= -.37925474E+02 E0= -.37925473E+02  d E =-.323078E-05

Electric field gradients (V/A^2)
---------------------------------------------------------------------
 ion       V_xx      V_yy      V_zz      V_xy      V_xz      V_yz
---------------------------------------------------------------------
   1     -14.324   -14.323    28.646     0.001     0.000     0.000
   2     -14.324   -14.323    28.646     0.001     0.000     0.000
   3     -13.202   -13.201    26.404     0.001     0.000     0.000
   4     -13.202   -13.201    26.404     0.001     0.000     0.000
```

At C1, atom 1 of the table, the tensor's principal values are -14.64, -14.65 and 29.29 V/Å². As 1 V/Å² is 10²⁰ V/m², Vzz = 2.929×10²¹ V/m², and η = |-1.464 − (-1.465)|/2.929 = 0.00.

| Site | Atoms | Vzz (10²¹ V/m²) | η |
| --- | --- | --- | --- |
| C1 | 2 | +2.929 ± 0.064 | 0.00 ± <0.01 |
| C2 | 2 | +2.713 ± 0.073 | 0.00 ± <0.01 |

### Pictures

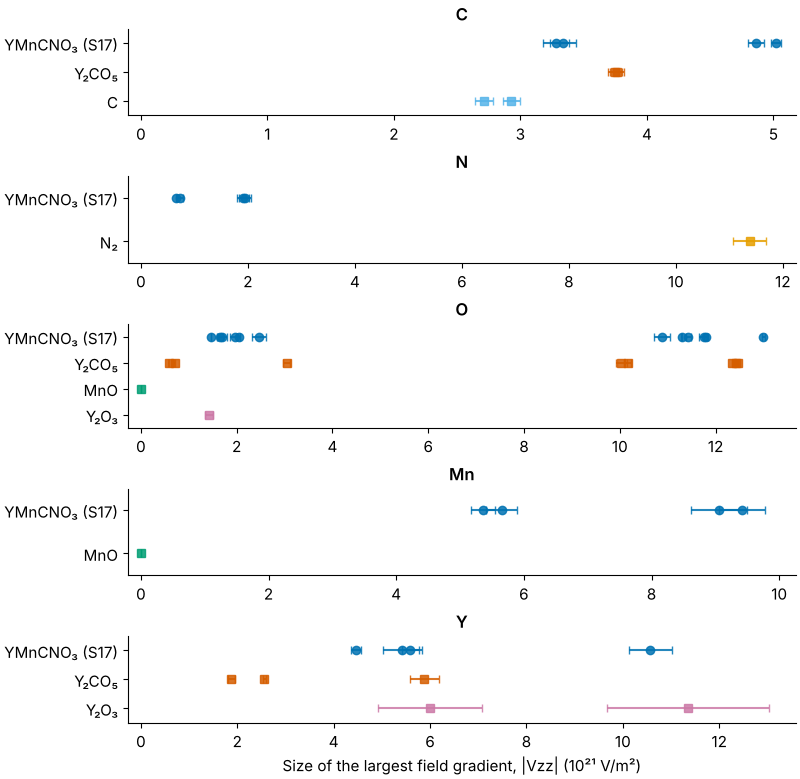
The size of the largest principal field gradient, |Vzz|, at each site of YMnCNO3 (S17), as circles, and of its competing phases, as squares, in VASP's r²SCAN+U (with no U in MnO). A bar is the change to LAK. Each element has its own scale.

### Wall times

Each is the whole time from the start to the converged result. Like runs can differ several times over from one machine to another.

```
VASP, r²SCAN+U, field gradients, YMnCNO3 (S17), 28 atoms, 600 eV, 7×4×2 k-points: 30.8 min on 16 virtual CPU cores (AMD EPYC)
VASP, LAK+U, field gradients, YMnCNO3 (S17), 28 atoms, 600 eV, 7×4×2 k-points: 26.6 min on 16 virtual CPU cores (AMD EPYC)
VASP, r²SCAN+U, field gradients and hyperfine couplings with parallel spins, YMnCNO3 (S17), 28 atoms, 600 eV, 7×4×2 k-points: 26.8 min on 16 virtual CPU cores (AMD EPYC)
VASP, LAK+U, field gradients and hyperfine couplings with parallel spins, YMnCNO3 (S17), 28 atoms, 600 eV, 7×4×2 k-points: 26.0 min on 16 virtual CPU cores (AMD EPYC)
VASP, r²SCAN, field gradients, Y2CO5, 48 atoms, 600 eV, 4×4×2 k-points: 20.4 min on 16 virtual CPU cores (AMD EPYC)
VASP, LAK, field gradients, Y2CO5, 48 atoms, 600 eV, 4×4×2 k-points: 17.7 min on 16 virtual CPU cores (AMD EPYC)
VASP, r²SCAN, field gradients and hyperfine couplings with parallel spins, MnO, 2 atoms, 600 eV, 16×16×16 k-points: 1.4 min on 16 virtual CPU cores (AMD EPYC)
VASP, LAK, field gradients and hyperfine couplings with parallel spins, MnO, 2 atoms, 600 eV, 16×16×16 k-points: 1.6 min on 16 virtual CPU cores (AMD EPYC)
VASP, r²SCAN, field gradients, Y2O3, 40 atoms, 600 eV, 3×3×3 k-points: 3.5 min on 16 virtual CPU cores (Intel(R) Xeon(R) Processor)
VASP, LAK, field gradients, Y2O3, 40 atoms, 600 eV, 3×3×3 k-points: 5.8 min on 16 virtual CPU cores (AMD EPYC)
VASP, r²SCAN, field gradients, N2, 8 atoms, 600 eV, 4×4×4 k-points: 0.28 min on 16 virtual CPU cores (AMD EPYC)
VASP, LAK, field gradients, N2, 8 atoms, 600 eV, 4×4×4 k-points: 0.40 min on 16 virtual CPU cores (AMD EPYC)
VASP, r²SCAN, field gradients, C, 4 atoms, 600 eV, 19×19×6 k-points: 0.32 min on 16 virtual CPU cores (AMD EPYC)
VASP, LAK, field gradients, C, 4 atoms, 600 eV, 19×19×6 k-points: 0.20 min on 16 virtual CPU cores (AMD EPYC)
```

Further known sources of error: the PAW files or their frozen cores.

## Valence photoemission of YMnCNO3, polymorph S17

An X-ray ejects a valence electron from close to a nucleus, where its orbital is much as in the free atom. So the spectrum is the density of filled states, with each element's s, p, d and f parts weighted by that atomic shell's cross-section: I(E) = Σ (σ/s) × D(E), with s the share that is explained below. The weights fall at different rates as the photons harden, so two photon energies tell the orbitals apart.

The states are from r²SCAN+U, at a cutoff of 500 eV, on the structure that r²SCAN+rVV10 relaxed, and are repeated in LAK, a meta-GGA of another design, for an error bar. Their energies are Kohn–Sham levels, which put localised bands at too small a binding energy. Spin–orbit splitting, satellites, lifetimes and the angle of emission are left out. Spectra are broadened to 0.6 eV at half height.

A cross-section is for a whole electron, while D(E) counts only the part of each state that lies inside the atoms' spheres. So each cross-section is divided by the share of the free atom's orbital that lies inside the same sphere. That is rough where the share is small, as for a cation's empty outer shells.

Nothing bound by more than 34 eV is shown.

Polymorph S17 has the space group P1 and 28 atoms in its cell. Taken as metals: MnO, C.

Spins in S17 are collinear and opposed, the lowest order found in this cell; in MnO are parallel (ferromagnetic), as relaxed, which need not be the lowest order. The atoms of S17 stay where they were relaxed with parallel spins, and ± leaves out relaxing them again. U − J is 1.8 eV on Mn (set by HSE06's moment), in r²SCAN and LAK alike. The orbitals' filling isn't controlled, so a shell that can be filled in several ways need not be in the lowest, or in the same one in every run. There is no Hubbard U in MnO, since metals and phases without spin get none, so a comparison between a phase with it and one without mixes two methods, which ± leaves out.

For reference, Y2CO5, MnO, Y2O3, N2 and C are relaxed in the same way and put through the same calculation, but for the U. They made up the lowest mixture of competing phases at 0 K in the learned potential of the structure search. DFT may favour another mixture, so a sample that split could hold other phases, with other spectra.

The cross-sections are calculated for free atoms in their ground configurations, in the Hartree–Fock–Slater model, without relativity. For each electron of a shell l they are σ = (4π²αω/3)[l R(l − 1)² + (l + 1) R(l + 1)²]/(2l + 1), with R the radial dipole integral to the continuum. Each orbital is given the cross-section of the element's outermost shell of that kind. Where the filled s or p shell beneath is in the valence too, states within 6 eV of that deep band's peak are given the deep shell's cross-section instead. A d or f part with no such shell in the valence is mostly the neighbours' tails, and gets no weight.

| Shell | Level in the free atom (eV) | Barns per electron at 1.5 keV | Barns per electron at 6 keV | Radius set for the sphere (Å) | Share inside it |
| --- | --- | --- | --- | --- | --- |
| C 2s | -17.5 | 317 | 5.13 | 0.85 | 0.617 |
| C 2p | -9.0 | 10.3 | 0.0411 | 0.85 | 0.543 |
| N 2s | -23.1 | 576 | 10.3 | 0.85 | 0.757 |
| N 2p | -11.5 | 28.1 | 0.124 | 0.85 | 0.681 |
| O 2s | -29.2 | 934 | 18.3 | 0.85 | 0.85 |
| O 2p | -14.2 | 63.5 | 0.31 | 0.85 | 0.778 |
| Mn 4s | -7.2 | 308 | 14.9 | 1.39 | 0.402 |
| Mn 4p | -3.6 | 81 | 1.36 | 1.39 | 0.135 |
| Mn 3d | -12.1 | 278 | 1.03 | 1.39 | 0.973 |
| Y 5s | -5.5 | 206 | 13 | 1.45 | 0.189 |
| Y 5p | -3.1 | 89.2 | 2.83 | 1.45 | 0.0513 |
| Y 4p | -32.6 | 2000 | 63.6 | 1.45 | 0.981 |
| Y 4d | -5.6 | 428 | 3.37 | 1.45 | 0.743 |

### YMnCNO3, polymorph S17

In r²SCAN+U, on a 8×4×2 mesh, the highest filled level is at 4.7392 eV. The settings and the last cycles are below, and then, as a sample of VASP's projections, those of the highest filled band of spin up at the first k-point. The atoms are 4 C, 4 N, 12 O, 4 Mn, 4 Y, in that order.

```
ENCUT = 500
ISMEAR = 0
SIGMA = 0.03
ISPIN = 2
LDAU = True
LDAUL = -1 -1 -1 2 -1
LDAUU = 0.0 0.0 0.0 1.8 0.0
METAGGA = R2SCAN
LORBIT = 1
RWIGS = 0.85 0.85 0.85 1.39 1.45

       N       E                     dE             d eps       ncg     rms          rms(c)
DAV:  19    -0.350683094738E+03    0.35871E-04   -0.51730E-04 26616   0.164E-01    0.471E-02
DAV:  20    -0.350683084535E+03    0.10203E-04   -0.37388E-05 15912   0.102E-01
   1 F= -.35068308E+03 E0= -.35068308E+03  d E =-.314640E-41  mag=    -0.0000

band   106 # energy    4.30600909 # occ.  1.00000000
ion      s     py     pz     px    dxy    dyz    dz2    dxz  x2-y2  fy3x2   fxyz   fyz2    fz3   fxz2   fzx2    fx3    tot
    1  0.001  0.001  0.001  0.016  0.001  0.000  0.000  0.006  0.000  0.000  0.000  0.000  0.000  0.000  0.000  0.000  0.027
    2  0.000  0.000  0.001  0.001  0.000  0.000  0.000  0.000  0.000  0.000  0.000  0.000  0.000  0.000  0.000  0.000  0.002
    3  0.000  0.000  0.000  0.000  0.000  0.000  0.000  0.000  0.000  0.000  0.000  0.000  0.000  0.000  0.000  0.000  0.000
    4  0.000  0.000  0.000  0.000  0.000  0.000  0.000  0.000  0.000  0.000  0.000  0.000  0.000  0.000  0.000  0.000  0.000
    5  0.000  0.002  0.000  0.059  0.000  0.000  0.000  0.000  0.000  0.000  0.000  0.000  0.000  0.000  0.000  0.000  0.061
    6  0.007  0.000  0.008  0.076  0.000  0.000  0.000  0.002  0.000  0.000  0.000  0.000  0.000  0.000  0.000  0.000  0.093
    7  0.000  0.000  0.000  0.000  0.000  0.000  0.000  0.000  0.000  0.000  0.000  0.000  0.000  0.000  0.000  0.000  0.001
    8  0.000  0.000  0.000  0.000  0.000  0.000  0.000  0.000  0.000  0.000  0.000  0.000  0.000  0.000  0.000  0.000  0.000
    9  0.000  0.000  0.000  0.002  0.000  0.000  0.000  0.000  0.000  0.000  0.000  0.000  0.000  0.000  0.000  0.000  0.002
   10  0.002  0.012  0.000  0.000  0.000  0.000  0.000  0.000  0.000  0.000  0.000  0.000  0.000  0.000  0.000  0.000  0.015
   11  0.000  0.000  0.000  0.002  0.000  0.000  0.000  0.000  0.000  0.000  0.000  0.000  0.000  0.000  0.000  0.000  0.002
   12  0.002  0.044  0.015  0.000  0.000  0.000  0.000  0.000  0.000  0.000  0.000  0.000  0.000  0.000  0.000  0.000  0.062
   13  0.000  0.000  0.000  0.000  0.000  0.000  0.000  0.000  0.000  0.000  0.000  0.000  0.000  0.000  0.000  0.000  0.000
   14  0.002  0.016  0.016  0.021  0.000  0.000  0.000  0.000  0.000  0.000  0.000  0.000  0.000  0.000  0.000  0.000  0.055
   15  0.000  0.000  0.000  0.000  0.000  0.000  0.000  0.000  0.000  0.000  0.000  0.000  0.000  0.000  0.000  0.000  0.000
   16  0.000  0.000  0.001  0.000  0.000  0.000  0.000  0.000  0.000  0.000  0.000  0.000  0.000  0.000  0.000  0.000  0.001
   17  0.000  0.000  0.000  0.000  0.000  0.000  0.000  0.000  0.000  0.000  0.000  0.000  0.000  0.000  0.000  0.000  0.000
   18  0.000  0.000  0.000  0.001  0.000  0.000  0.000  0.000  0.000  0.000  0.000  0.000  0.000  0.000  0.000  0.000  0.001
   19  0.000  0.006  0.000  0.000  0.000  0.000  0.000  0.000  0.000  0.000  0.000  0.000  0.000  0.000  0.000  0.000  0.006
   20  0.000  0.000  0.000  0.000  0.000  0.000  0.000  0.000  0.000  0.000  0.000  0.000  0.000  0.000  0.000  0.000  0.000
   21  0.000  0.002  0.001  0.003  0.028  0.132  0.004  0.199  0.109  0.000  0.001  0.001  0.000  0.000  0.000  0.000  0.480
   22  0.000  0.000  0.000  0.000  0.002  0.000  0.000  0.002  0.000  0.000  0.000  0.000  0.000  0.000  0.000  0.000  0.006
   23  0.000  0.000  0.000  0.000  0.000  0.000  0.000  0.000  0.000  0.000  0.000  0.000  0.000  0.000  0.000  0.000  0.001
   24  0.000  0.000  0.000  0.000  0.001  0.000  0.002  0.001  0.006  0.000  0.000  0.000  0.000  0.000  0.000  0.000  0.012
   25  0.000  0.000  0.000  0.001  0.007  0.000  0.000  0.001  0.000  0.000  0.000  0.000  0.000  0.000  0.000  0.000  0.011
   26  0.000  0.000  0.000  0.000  0.000  0.005  0.000  0.000  0.000  0.000  0.000  0.000  0.000  0.000  0.000  0.000  0.007
   27  0.000  0.000  0.000  0.000  0.000  0.000  0.002  0.000  0.002  0.001  0.000  0.000  0.000  0.000  0.000  0.000  0.005
   28  0.000  0.000  0.000  0.000  0.000  0.000  0.000  0.000  0.000  0.000  0.000  0.000  0.000  0.000  0.000  0.000  0.000
tot    0.016  0.085  0.044  0.183  0.040  0.139  0.009  0.212  0.118  0.001  0.001  0.001  0.000  0.000  0.000  0.001  0.852
```

In LAK+U, on a 8×4×2 mesh, the highest filled level is at 4.8777 eV. The settings and the last cycles are below, and then, as a sample of VASP's projections, those of the highest filled band of spin up at the first k-point. The atoms are 4 C, 4 N, 12 O, 4 Mn, 4 Y, in that order.

```
ENCUT = 500
ISMEAR = 0
SIGMA = 0.03
ISPIN = 2
LDAU = True
LDAUL = -1 -1 -1 2 -1
LDAUU = 0.0 0.0 0.0 1.8 0.0
METAGGA = LAK
LORBIT = 1
RWIGS = 0.85 0.85 0.85 1.39 1.45

       N       E                     dE             d eps       ncg     rms          rms(c)
DAV:  19    -0.122083477646E+03    0.10214E-03   -0.15273E-03 26928   0.371E-01    0.762E-02
DAV:  20    -0.122083450660E+03    0.26986E-04   -0.84190E-05 18528   0.162E-01
   1 F= -.12208345E+03 E0= -.12208345E+03  d E =-.137589E-56  mag=    -0.0000

band   106 # energy    4.43748609 # occ.  1.00000000
ion      s     py     pz     px    dxy    dyz    dz2    dxz  x2-y2  fy3x2   fxyz   fyz2    fz3   fxz2   fzx2    fx3    tot
    1  0.001  0.001  0.001  0.016  0.001  0.000  0.000  0.006  0.000  0.000  0.000  0.000  0.000  0.000  0.000  0.000  0.027
    2  0.000  0.000  0.001  0.001  0.000  0.000  0.000  0.000  0.000  0.000  0.000  0.000  0.000  0.000  0.000  0.000  0.002
    3  0.000  0.000  0.000  0.000  0.000  0.000  0.000  0.000  0.000  0.000  0.000  0.000  0.000  0.000  0.000  0.000  0.000
    4  0.000  0.000  0.000  0.000  0.000  0.000  0.000  0.000  0.000  0.000  0.000  0.000  0.000  0.000  0.000  0.000  0.000
    5  0.000  0.002  0.000  0.061  0.000  0.000  0.000  0.000  0.000  0.000  0.000  0.000  0.000  0.000  0.000  0.000  0.063
    6  0.006  0.000  0.007  0.081  0.000  0.000  0.000  0.002  0.000  0.000  0.000  0.000  0.000  0.000  0.000  0.000  0.096
    7  0.000  0.000  0.000  0.000  0.000  0.000  0.000  0.000  0.000  0.000  0.000  0.000  0.000  0.000  0.000  0.000  0.001
    8  0.000  0.000  0.000  0.000  0.000  0.000  0.000  0.000  0.000  0.000  0.000  0.000  0.000  0.000  0.000  0.000  0.000
    9  0.000  0.000  0.000  0.002  0.000  0.000  0.000  0.000  0.000  0.000  0.000  0.000  0.000  0.000  0.000  0.000  0.002
   10  0.002  0.011  0.000  0.000  0.000  0.000  0.000  0.000  0.000  0.000  0.000  0.000  0.000  0.000  0.000  0.000  0.014
   11  0.000  0.000  0.000  0.002  0.000  0.000  0.000  0.000  0.000  0.000  0.000  0.000  0.000  0.000  0.000  0.000  0.002
   12  0.002  0.043  0.014  0.000  0.000  0.000  0.000  0.000  0.000  0.000  0.000  0.000  0.000  0.000  0.000  0.000  0.060
   13  0.000  0.000  0.000  0.000  0.000  0.000  0.000  0.000  0.000  0.000  0.000  0.000  0.000  0.000  0.000  0.000  0.000
   14  0.002  0.016  0.016  0.021  0.000  0.000  0.000  0.000  0.000  0.000  0.000  0.000  0.000  0.000  0.000  0.000  0.055
   15  0.000  0.000  0.000  0.000  0.000  0.000  0.000  0.000  0.000  0.000  0.000  0.000  0.000  0.000  0.000  0.000  0.000
   16  0.000  0.000  0.001  0.000  0.000  0.000  0.000  0.000  0.000  0.000  0.000  0.000  0.000  0.000  0.000  0.000  0.001
   17  0.000  0.000  0.000  0.000  0.000  0.000  0.000  0.000  0.000  0.000  0.000  0.000  0.000  0.000  0.000  0.000  0.000
   18  0.000  0.000  0.000  0.001  0.000  0.000  0.000  0.000  0.000  0.000  0.000  0.000  0.000  0.000  0.000  0.000  0.001
   19  0.000  0.006  0.000  0.000  0.000  0.000  0.000  0.000  0.000  0.000  0.000  0.000  0.000  0.000  0.000  0.000  0.006
   20  0.000  0.000  0.000  0.000  0.000  0.000  0.000  0.000  0.000  0.000  0.000  0.000  0.000  0.000  0.000  0.000  0.000
   21  0.000  0.002  0.001  0.003  0.029  0.127  0.004  0.207  0.102  0.000  0.001  0.001  0.000  0.000  0.000  0.000  0.477
   22  0.000  0.000  0.000  0.000  0.002  0.000  0.000  0.002  0.000  0.000  0.000  0.000  0.000  0.000  0.000  0.000  0.006
   23  0.000  0.000  0.000  0.000  0.000  0.000  0.000  0.000  0.000  0.000  0.000  0.000  0.000  0.000  0.000  0.000  0.001
   24  0.000  0.000  0.000  0.000  0.001  0.000  0.002  0.001  0.006  0.000  0.000  0.000  0.000  0.000  0.000  0.000  0.011
   25  0.000  0.000  0.000  0.001  0.007  0.000  0.000  0.001  0.000  0.000  0.000  0.000  0.000  0.000  0.000  0.000  0.011
   26  0.000  0.000  0.000  0.000  0.000  0.005  0.000  0.000  0.000  0.000  0.000  0.000  0.000  0.000  0.000  0.000  0.006
   27  0.000  0.000  0.000  0.000  0.000  0.000  0.002  0.000  0.002  0.001  0.000  0.000  0.000  0.000  0.000  0.000  0.005
   28  0.000  0.000  0.000  0.000  0.000  0.000  0.000  0.000  0.000  0.000  0.000  0.000  0.000  0.000  0.000  0.000  0.000
tot    0.014  0.083  0.042  0.191  0.041  0.133  0.008  0.221  0.110  0.001  0.002  0.001  0.000  0.000  0.000  0.001  0.849
```

The filled states of r²SCAN+U, per eV and atom, summed from VASP's projections with a Gaussian of standard deviation 0.15 eV, and the two spectra in barns per eV and atom, are below. Rows with next to no filled states are left out.

| Binding energy (eV) | C s | C p | C d | N s | N p | O s | O p | O d | Mn s | Mn p | Mn d | Y s | Y p | Y d | Y f | At 1.5 keV | At 6 keV |
| --- | --- | --- | --- | --- | --- | --- | --- | --- | --- | --- | --- | --- | --- | --- | --- | --- | --- |
| -0.4 | 0.000 | 0.000 | 0.000 | 0.000 | 0.000 | 0.000 | 0.000 | 0.000 | 0.000 | 0.000 | 0.000 | 0.000 | 0.000 | 0.000 | 0.000 | 2.55 | 0.0216 |
| -0.2 | 0.000 | 0.000 | 0.000 | 0.000 | 0.001 | 0.000 | 0.005 | 0.000 | 0.000 | 0.001 | 0.010 | 0.000 | 0.000 | 0.000 | 0.000 | 8.98 | 0.0757 |
| 0.0 | 0.000 | 0.001 | 0.000 | 0.000 | 0.005 | 0.001 | 0.023 | 0.000 | 0.002 | 0.002 | 0.052 | 0.000 | 0.000 | 0.001 | 0.000 | 19.2 | 0.16 |
| 0.2 | 0.000 | 0.002 | 0.001 | 0.001 | 0.009 | 0.001 | 0.034 | 0.000 | 0.002 | 0.003 | 0.077 | 0.000 | 0.000 | 0.002 | 0.000 | 27.9 | 0.225 |
| 0.4 | 0.000 | 0.002 | 0.001 | 0.001 | 0.012 | 0.001 | 0.033 | 0.000 | 0.001 | 0.002 | 0.082 | 0.000 | 0.000 | 0.002 | 0.000 | 31.8 | 0.244 |
| 0.6 | 0.000 | 0.002 | 0.001 | 0.001 | 0.011 | 0.001 | 0.034 | 0.000 | 0.001 | 0.003 | 0.078 | 0.000 | 0.000 | 0.002 | 0.000 | 33.4 | 0.245 |
| 0.8 | 0.000 | 0.001 | 0.001 | 0.001 | 0.011 | 0.001 | 0.040 | 0.000 | 0.001 | 0.004 | 0.085 | 0.000 | 0.000 | 0.003 | 0.000 | 36.4 | 0.261 |
| 1.0 | 0.000 | 0.001 | 0.001 | 0.001 | 0.015 | 0.001 | 0.045 | 0.000 | 0.001 | 0.004 | 0.097 | 0.000 | 0.001 | 0.002 | 0.000 | 42.7 | 0.302 |
| 1.2 | 0.000 | 0.002 | 0.001 | 0.001 | 0.023 | 0.001 | 0.061 | 0.000 | 0.001 | 0.005 | 0.134 | 0.000 | 0.001 | 0.002 | 0.001 | 52.3 | 0.369 |
| 1.4 | 0.000 | 0.002 | 0.002 | 0.001 | 0.036 | 0.001 | 0.071 | 0.000 | 0.001 | 0.005 | 0.156 | 0.000 | 0.001 | 0.003 | 0.001 | 62.4 | 0.447 |
| 1.6 | 0.000 | 0.003 | 0.003 | 0.001 | 0.055 | 0.001 | 0.086 | 0.000 | 0.001 | 0.005 | 0.183 | 0.001 | 0.002 | 0.006 | 0.001 | 69.9 | 0.518 |
| 1.8 | 0.000 | 0.002 | 0.002 | 0.001 | 0.045 | 0.001 | 0.086 | 0.000 | 0.001 | 0.003 | 0.173 | 0.001 | 0.002 | 0.006 | 0.001 | 75.2 | 0.58 |
| 2.0 | 0.000 | 0.001 | 0.002 | 0.001 | 0.032 | 0.000 | 0.110 | 0.000 | 0.002 | 0.002 | 0.193 | 0.001 | 0.003 | 0.007 | 0.002 | 82.8 | 0.663 |
| 2.2 | 0.000 | 0.002 | 0.002 | 0.001 | 0.041 | 0.001 | 0.157 | 0.000 | 0.003 | 0.004 | 0.221 | 0.001 | 0.004 | 0.010 | 0.002 | 92.1 | 0.768 |
| 2.4 | 0.000 | 0.003 | 0.003 | 0.001 | 0.062 | 0.001 | 0.191 | 0.000 | 0.004 | 0.006 | 0.210 | 0.001 | 0.004 | 0.012 | 0.003 | 97.4 | 0.863 |
| 2.6 | 0.000 | 0.003 | 0.004 | 0.001 | 0.072 | 0.001 | 0.232 | 0.000 | 0.004 | 0.006 | 0.177 | 0.001 | 0.005 | 0.013 | 0.003 | 97.3 | 0.936 |
| 2.8 | 0.000 | 0.003 | 0.004 | 0.001 | 0.072 | 0.001 | 0.293 | 0.000 | 0.004 | 0.007 | 0.130 | 0.001 | 0.005 | 0.015 | 0.004 | 95.2 | 0.996 |
| 3.0 | 0.001 | 0.003 | 0.004 | 0.001 | 0.064 | 0.001 | 0.324 | 0.000 | 0.004 | 0.007 | 0.109 | 0.001 | 0.006 | 0.017 | 0.004 | 94.9 | 1.06 |
| 3.2 | 0.001 | 0.004 | 0.005 | 0.002 | 0.052 | 0.001 | 0.356 | 0.000 | 0.004 | 0.007 | 0.104 | 0.002 | 0.007 | 0.020 | 0.004 | 97.4 | 1.14 |
| 3.4 | 0.001 | 0.005 | 0.005 | 0.002 | 0.042 | 0.001 | 0.384 | 0.000 | 0.004 | 0.007 | 0.104 | 0.003 | 0.007 | 0.023 | 0.004 | 101 | 1.21 |
| 3.6 | 0.001 | 0.005 | 0.005 | 0.002 | 0.034 | 0.002 | 0.378 | 0.000 | 0.004 | 0.007 | 0.105 | 0.003 | 0.007 | 0.026 | 0.004 | 103 | 1.25 |
| 3.8 | 0.001 | 0.005 | 0.004 | 0.002 | 0.029 | 0.002 | 0.351 | 0.000 | 0.005 | 0.008 | 0.105 | 0.003 | 0.007 | 0.027 | 0.003 | 104 | 1.26 |
| 4.0 | 0.001 | 0.006 | 0.005 | 0.002 | 0.026 | 0.002 | 0.345 | 0.000 | 0.005 | 0.008 | 0.120 | 0.002 | 0.007 | 0.027 | 0.003 | 108 | 1.29 |
| 4.2 | 0.001 | 0.008 | 0.005 | 0.002 | 0.024 | 0.002 | 0.371 | 0.000 | 0.005 | 0.010 | 0.137 | 0.002 | 0.008 | 0.029 | 0.003 | 113 | 1.35 |
| 4.4 | 0.001 | 0.009 | 0.006 | 0.002 | 0.020 | 0.002 | 0.385 | 0.000 | 0.005 | 0.011 | 0.132 | 0.002 | 0.008 | 0.027 | 0.002 | 116 | 1.43 |
| 4.6 | 0.001 | 0.009 | 0.006 | 0.002 | 0.017 | 0.002 | 0.384 | 0.000 | 0.006 | 0.013 | 0.132 | 0.003 | 0.009 | 0.024 | 0.002 | 115 | 1.5 |
| 4.8 | 0.001 | 0.009 | 0.006 | 0.002 | 0.015 | 0.002 | 0.345 | 0.000 | 0.008 | 0.013 | 0.118 | 0.003 | 0.008 | 0.023 | 0.001 | 108 | 1.53 |
| 5.0 | 0.000 | 0.009 | 0.005 | 0.002 | 0.015 | 0.002 | 0.297 | 0.000 | 0.012 | 0.012 | 0.089 | 0.003 | 0.007 | 0.021 | 0.001 | 96.8 | 1.52 |
| 5.2 | 0.000 | 0.009 | 0.004 | 0.002 | 0.014 | 0.002 | 0.256 | 0.000 | 0.013 | 0.010 | 0.066 | 0.005 | 0.006 | 0.018 | 0.001 | 79.7 | 1.39 |
| 5.4 | 0.000 | 0.007 | 0.003 | 0.001 | 0.010 | 0.001 | 0.178 | 0.000 | 0.009 | 0.006 | 0.040 | 0.005 | 0.004 | 0.013 | 0.001 | 55.7 | 1.04 |
| 5.6 | 0.000 | 0.005 | 0.001 | 0.000 | 0.008 | 0.000 | 0.066 | 0.000 | 0.003 | 0.002 | 0.015 | 0.002 | 0.001 | 0.005 | 0.000 | 30.9 | 0.593 |
| 5.8 | 0.000 | 0.016 | 0.000 | 0.000 | 0.024 | 0.000 | 0.011 | 0.000 | 0.001 | 0.001 | 0.005 | 0.000 | 0.000 | 0.001 | 0.000 | 16.7 | 0.298 |
| 6.0 | 0.000 | 0.043 | 0.000 | 0.001 | 0.065 | 0.000 | 0.014 | 0.000 | 0.001 | 0.001 | 0.011 | 0.001 | 0.001 | 0.002 | 0.000 | 15.6 | 0.25 |
| 6.2 | 0.000 | 0.056 | 0.000 | 0.002 | 0.087 | 0.001 | 0.018 | 0.000 | 0.002 | 0.002 | 0.013 | 0.001 | 0.001 | 0.003 | 0.000 | 21.8 | 0.367 |
| 6.4 | 0.001 | 0.062 | 0.000 | 0.006 | 0.106 | 0.001 | 0.021 | 0.000 | 0.004 | 0.004 | 0.014 | 0.001 | 0.001 | 0.003 | 0.000 | 31.5 | 0.581 |
| 6.6 | 0.002 | 0.083 | 0.000 | 0.012 | 0.156 | 0.002 | 0.029 | 0.000 | 0.009 | 0.006 | 0.020 | 0.001 | 0.002 | 0.005 | 0.000 | 39.8 | 0.782 |
| 6.8 | 0.002 | 0.068 | 0.000 | 0.014 | 0.142 | 0.002 | 0.024 | 0.000 | 0.009 | 0.005 | 0.018 | 0.002 | 0.002 | 0.005 | 0.000 | 38 | 0.775 |
| 7.0 | 0.001 | 0.032 | 0.000 | 0.007 | 0.070 | 0.001 | 0.011 | 0.000 | 0.005 | 0.003 | 0.008 | 0.001 | 0.001 | 0.003 | 0.000 | 25.7 | 0.533 |
| 7.2 | 0.000 | 0.007 | 0.000 | 0.001 | 0.013 | 0.000 | 0.003 | 0.000 | 0.001 | 0.001 | 0.002 | 0.000 | 0.000 | 0.001 | 0.000 | 14.7 | 0.296 |
| 7.4 | 0.002 | 0.007 | 0.000 | 0.002 | 0.006 | 0.000 | 0.013 | 0.000 | 0.001 | 0.000 | 0.001 | 0.000 | 0.000 | 0.000 | 0.000 | 17.4 | 0.316 |
| 7.6 | 0.012 | 0.021 | 0.000 | 0.015 | 0.032 | 0.002 | 0.042 | 0.001 | 0.003 | 0.003 | 0.007 | 0.000 | 0.001 | 0.002 | 0.000 | 34.2 | 0.611 |
| 7.8 | 0.022 | 0.030 | 0.000 | 0.027 | 0.056 | 0.004 | 0.066 | 0.001 | 0.005 | 0.004 | 0.011 | 0.001 | 0.002 | 0.003 | 0.000 | 53.7 | 0.972 |
| 8.0 | 0.027 | 0.035 | 0.000 | 0.032 | 0.067 | 0.007 | 0.082 | 0.001 | 0.006 | 0.004 | 0.011 | 0.001 | 0.003 | 0.004 | 0.000 | 64.9 | 1.17 |
| 8.2 | 0.018 | 0.042 | 0.000 | 0.021 | 0.045 | 0.011 | 0.107 | 0.002 | 0.004 | 0.003 | 0.008 | 0.001 | 0.002 | 0.004 | 0.000 | 66.7 | 1.17 |
| 8.4 | 0.006 | 0.076 | 0.000 | 0.006 | 0.014 | 0.025 | 0.209 | 0.003 | 0.003 | 0.003 | 0.006 | 0.001 | 0.002 | 0.004 | 0.000 | 65.1 | 1.09 |
| 8.6 | 0.004 | 0.088 | 0.000 | 0.003 | 0.009 | 0.029 | 0.242 | 0.004 | 0.003 | 0.003 | 0.006 | 0.001 | 0.002 | 0.004 | 0.000 | 58.2 | 0.951 |
| 8.8 | 0.003 | 0.053 | 0.000 | 0.001 | 0.003 | 0.017 | 0.146 | 0.002 | 0.002 | 0.001 | 0.002 | 0.000 | 0.002 | 0.003 | 0.000 | 41.2 | 0.669 |
| 9.0 | 0.001 | 0.020 | 0.000 | 0.000 | 0.001 | 0.007 | 0.056 | 0.001 | 0.001 | 0.000 | 0.001 | 0.000 | 0.001 | 0.001 | 0.000 | 21.1 | 0.342 |
| 9.2 | 0.000 | 0.002 | 0.000 | 0.000 | 0.000 | 0.001 | 0.006 | 0.000 | 0.000 | 0.000 | 0.000 | 0.000 | 0.000 | 0.000 | 0.000 | 7.31 | 0.119 |
| 9.8 | 0.000 | 0.000 | 0.000 | 0.000 | 0.000 | 0.000 | 0.000 | 0.000 | 0.000 | 0.000 | 0.000 | 0.000 | 0.000 | 0.000 | 0.000 | 6.28 | 0.113 |
| 10.0 | 0.005 | 0.000 | 0.000 | 0.000 | 0.000 | 0.005 | 0.011 | 0.000 | 0.000 | 0.000 | 0.000 | 0.000 | 0.000 | 0.000 | 0.000 | 23.1 | 0.417 |
| 10.2 | 0.029 | 0.002 | 0.000 | 0.000 | 0.000 | 0.029 | 0.066 | 0.001 | 0.001 | 0.001 | 0.002 | 0.000 | 0.001 | 0.001 | 0.000 | 49.8 | 0.899 |
| 10.4 | 0.045 | 0.004 | 0.000 | 0.000 | 0.000 | 0.047 | 0.108 | 0.002 | 0.002 | 0.002 | 0.003 | 0.001 | 0.002 | 0.001 | 0.000 | 65 | 1.18 |
| 10.6 | 0.030 | 0.004 | 0.000 | 0.000 | 0.000 | 0.032 | 0.075 | 0.001 | 0.001 | 0.001 | 0.002 | 0.000 | 0.001 | 0.001 | 0.000 | 52.6 | 0.952 |
| 10.8 | 0.007 | 0.001 | 0.000 | 0.000 | 0.000 | 0.007 | 0.017 | 0.000 | 0.000 | 0.000 | 0.000 | 0.000 | 0.000 | 0.000 | 0.000 | 26.2 | 0.475 |
| 11.0 | 0.000 | 0.000 | 0.000 | 0.000 | 0.000 | 0.000 | 0.001 | 0.000 | 0.000 | 0.000 | 0.000 | 0.000 | 0.000 | 0.000 | 0.000 | 7.89 | 0.143 |
| 17.4 | 0.000 | 0.001 | 0.000 | 0.001 | 0.000 | 0.001 | 0.000 | 0.000 | 0.000 | 0.000 | 0.000 | 0.000 | 0.000 | 0.000 | 0.000 | 35.7 | 0.774 |
| 17.6 | 0.000 | 0.013 | 0.000 | 0.026 | 0.004 | 0.023 | 0.000 | 0.000 | 0.000 | 0.001 | 0.001 | 0.000 | 0.006 | 0.000 | 0.000 | 129 | 2.83 |
| 17.8 | 0.000 | 0.046 | 0.000 | 0.091 | 0.013 | 0.140 | 0.000 | 0.000 | 0.001 | 0.003 | 0.003 | 0.001 | 0.032 | 0.002 | 0.001 | 295 | 6.5 |
| 18.0 | 0.000 | 0.048 | 0.000 | 0.095 | 0.014 | 0.294 | 0.000 | 0.000 | 0.003 | 0.005 | 0.006 | 0.001 | 0.062 | 0.005 | 0.001 | 454 | 10.1 |
| 18.2 | 0.000 | 0.042 | 0.000 | 0.083 | 0.012 | 0.336 | 0.000 | 0.000 | 0.004 | 0.006 | 0.007 | 0.002 | 0.062 | 0.006 | 0.002 | 516 | 11.4 |
| 18.4 | 0.000 | 0.029 | 0.000 | 0.059 | 0.008 | 0.335 | 0.000 | 0.000 | 0.005 | 0.007 | 0.007 | 0.002 | 0.047 | 0.005 | 0.001 | 458 | 10.1 |
| 18.6 | 0.000 | 0.012 | 0.000 | 0.026 | 0.003 | 0.213 | 0.000 | 0.000 | 0.004 | 0.004 | 0.004 | 0.002 | 0.027 | 0.003 | 0.001 | 308 | 6.75 |
| 18.8 | 0.000 | 0.003 | 0.000 | 0.006 | 0.001 | 0.054 | 0.000 | 0.000 | 0.001 | 0.001 | 0.001 | 0.001 | 0.007 | 0.001 | 0.000 | 145 | 3.18 |
| 19.0 | 0.000 | 0.000 | 0.000 | 0.000 | 0.000 | 0.004 | 0.000 | 0.000 | 0.000 | 0.000 | 0.000 | 0.000 | 0.001 | 0.000 | 0.000 | 44.2 | 0.973 |
| 19.6 | 0.005 | 0.000 | 0.000 | 0.007 | 0.001 | 0.000 | 0.000 | 0.000 | 0.000 | 0.000 | 0.000 | 0.000 | 0.000 | 0.000 | 0.000 | 24.5 | 0.439 |
| 19.8 | 0.039 | 0.000 | 0.003 | 0.049 | 0.010 | 0.000 | 0.000 | 0.000 | 0.000 | 0.000 | 0.000 | 0.000 | 0.001 | 0.000 | 0.000 | 55.9 | 1.01 |
| 20.0 | 0.062 | 0.000 | 0.004 | 0.078 | 0.016 | 0.001 | 0.000 | 0.000 | 0.001 | 0.001 | 0.001 | 0.000 | 0.002 | 0.000 | 0.000 | 82.5 | 1.51 |
| 20.2 | 0.059 | 0.000 | 0.004 | 0.074 | 0.015 | 0.002 | 0.000 | 0.000 | 0.000 | 0.001 | 0.000 | 0.000 | 0.005 | 0.000 | 0.000 | 87.8 | 1.63 |
| 20.4 | 0.051 | 0.000 | 0.004 | 0.063 | 0.013 | 0.002 | 0.000 | 0.000 | 0.000 | 0.000 | 0.000 | 0.000 | 0.005 | 0.000 | 0.000 | 68.1 | 1.28 |
| 20.6 | 0.010 | 0.000 | 0.001 | 0.013 | 0.003 | 0.000 | 0.000 | 0.000 | 0.000 | 0.000 | 0.000 | 0.000 | 0.001 | 0.000 | 0.000 | 34.6 | 0.654 |
| 20.8 | 0.000 | 0.000 | 0.000 | 0.000 | 0.000 | 0.000 | 0.000 | 0.000 | 0.000 | 0.000 | 0.000 | 0.000 | 0.000 | 0.000 | 0.000 | 12.9 | 0.256 |
| 21.2 | 0.000 | 0.003 | 0.000 | 0.000 | 0.000 | 0.013 | 0.001 | 0.000 | 0.000 | 0.000 | 0.000 | 0.000 | 0.003 | 0.000 | 0.000 | 95.9 | 2.28 |
| 21.4 | 0.000 | 0.024 | 0.002 | 0.000 | 0.000 | 0.127 | 0.007 | 0.001 | 0.000 | 0.000 | 0.000 | 0.000 | 0.035 | 0.000 | 0.000 | 254 | 6.09 |
| 21.6 | 0.000 | 0.064 | 0.006 | 0.000 | 0.000 | 0.318 | 0.019 | 0.002 | 0.000 | 0.001 | 0.001 | 0.000 | 0.104 | 0.001 | 0.000 | 401 | 9.71 |
| 21.8 | 0.000 | 0.055 | 0.005 | 0.000 | 0.000 | 0.259 | 0.017 | 0.001 | 0.000 | 0.000 | 0.000 | 0.000 | 0.098 | 0.001 | 0.000 | 404 | 10.1 |
| 22.0 | 0.000 | 0.014 | 0.001 | 0.000 | 0.000 | 0.063 | 0.004 | 0.000 | 0.000 | 0.000 | 0.000 | 0.000 | 0.039 | 0.000 | 0.000 | 395 | 11 |
| 22.2 | 0.001 | 0.001 | 0.000 | 0.000 | 0.000 | 0.008 | 0.001 | 0.000 | 0.000 | 0.000 | 0.000 | 0.000 | 0.178 | 0.000 | 0.000 | 678 | 21 |
| 22.4 | 0.003 | 0.004 | 0.000 | 0.002 | 0.000 | 0.026 | 0.005 | 0.000 | 0.000 | 0.000 | 0.000 | 0.000 | 0.685 | 0.000 | 0.000 | 1200 | 37.8 |
| 22.6 | 0.004 | 0.008 | 0.001 | 0.004 | 0.000 | 0.056 | 0.007 | 0.000 | 0.000 | 0.000 | 0.000 | 0.000 | 0.920 | 0.000 | 0.000 | 1480 | 46.4 |
| 22.8 | 0.002 | 0.009 | 0.001 | 0.002 | 0.000 | 0.062 | 0.005 | 0.000 | 0.000 | 0.000 | 0.000 | 0.000 | 0.594 | 0.000 | 0.000 | 1290 | 40.1 |
| 23.0 | 0.001 | 0.006 | 0.000 | 0.001 | 0.000 | 0.055 | 0.003 | 0.000 | 0.000 | 0.000 | 0.000 | 0.000 | 0.347 | 0.000 | 0.000 | 951 | 29.5 |
| 23.2 | 0.001 | 0.004 | 0.000 | 0.001 | 0.000 | 0.059 | 0.002 | 0.000 | 0.000 | 0.000 | 0.000 | 0.000 | 0.333 | 0.000 | 0.000 | 738 | 22.7 |
| 23.4 | 0.001 | 0.003 | 0.000 | 0.001 | 0.000 | 0.056 | 0.002 | 0.000 | 0.000 | 0.000 | 0.000 | 0.000 | 0.294 | 0.000 | 0.000 | 558 | 17.1 |
| 23.6 | 0.001 | 0.002 | 0.000 | 0.000 | 0.000 | 0.026 | 0.001 | 0.000 | 0.000 | 0.000 | 0.000 | 0.000 | 0.119 | 0.000 | 0.000 | 326 | 9.98 |
| 23.8 | 0.000 | 0.000 | 0.000 | 0.000 | 0.000 | 0.006 | 0.000 | 0.000 | 0.000 | 0.000 | 0.000 | 0.000 | 0.022 | 0.000 | 0.000 | 129 | 3.94 |
| 24.0 | 0.000 | 0.000 | 0.000 | 0.000 | 0.000 | 0.000 | 0.000 | 0.000 | 0.000 | 0.000 | 0.000 | 0.000 | 0.001 | 0.000 | 0.000 | 33.1 | 1.01 |
| 24.6 | 0.001 | 0.000 | 0.000 | 0.000 | 0.000 | 0.001 | 0.000 | 0.000 | 0.000 | 0.000 | 0.000 | 0.000 | 0.000 | 0.000 | 0.000 | 17.2 | 0.337 |
| 24.8 | 0.011 | 0.000 | 0.000 | 0.000 | 0.000 | 0.024 | 0.003 | 0.000 | 0.000 | 0.000 | 0.000 | 0.000 | 0.001 | 0.000 | 0.000 | 52.7 | 1.04 |
| 25.0 | 0.040 | 0.000 | 0.001 | 0.000 | 0.000 | 0.088 | 0.011 | 0.001 | 0.000 | 0.000 | 0.000 | 0.000 | 0.003 | 0.000 | 0.000 | 97.9 | 1.94 |
| 25.2 | 0.041 | 0.000 | 0.001 | 0.000 | 0.000 | 0.091 | 0.012 | 0.001 | 0.000 | 0.000 | 0.000 | 0.000 | 0.005 | 0.000 | 0.000 | 123 | 2.46 |
| 25.4 | 0.040 | 0.000 | 0.001 | 0.000 | 0.000 | 0.089 | 0.012 | 0.001 | 0.000 | 0.000 | 0.000 | 0.000 | 0.009 | 0.000 | 0.000 | 116 | 2.36 |
| 25.6 | 0.026 | 0.000 | 0.001 | 0.000 | 0.000 | 0.058 | 0.007 | 0.001 | 0.000 | 0.000 | 0.000 | 0.000 | 0.006 | 0.000 | 0.000 | 80.6 | 1.66 |
| 25.8 | 0.004 | 0.000 | 0.000 | 0.000 | 0.000 | 0.010 | 0.001 | 0.000 | 0.000 | 0.000 | 0.000 | 0.000 | 0.001 | 0.000 | 0.000 | 36.7 | 0.759 |
| 26.0 | 0.000 | 0.000 | 0.000 | 0.000 | 0.000 | 0.000 | 0.000 | 0.000 | 0.000 | 0.000 | 0.000 | 0.000 | 0.000 | 0.000 | 0.000 | 10 | 0.208 |

The peaks at 1.5 keV are below. A peak's place in LAK is the energy that has the same share of the electrons above it.

| Phase | Binding energy (eV) | In LAK (eV) | Height (b/eV per atom) | Made of |
| --- | --- | --- | --- | --- |
| S17 | 4.4 ± <0.1 | 4.4 | 116 | Mn d 32%, O p 26%, Y d 13%, Y p 12% |
| S17 | 6.7 ± <0.1 | 6.7 | 40.6 | N s 20%, Mn s 15%, N p 13%, Mn d 12% |
| S17 | 8.2 ± 0.1 | 8.3 | 66.7 | O s 23%, N s 22%, O p 16%, C s 13% |
| S17 | 10.4 ± 0.2 | 10.6 | 65 | O s 57%, C s 25% |
| S17 | 18.2 ± 0.5 | 18.7 | 516 | O s 65%, Y p 21%, N s 11% |
| S17 | 20.1 ± 0.4 | 20.5 | 88.3 | N s 58%, C s 31% |
| S17 | 21.7 ± 0.4 | 22.1 | 421 | O s 59%, Y p 41% |
| S17 | 22.6 ± 0.2 | 22.8 | 1480 | Y p 96% |
| S17 | 25.3 ± 0.5 | 25.8 | 123 | O s 73%, C s 16%, Y p 10% |

### Y2CO5, a competing phase

In r²SCAN, on a 5×5×2 mesh, the highest filled level is at 2.4887 eV. The settings and the last cycles are below, and then, as a sample of VASP's projections, those of the highest filled band at the first k-point. The atoms are 6 C, 30 O, 12 Y, in that order.

```
ENCUT = 500
ISMEAR = 0
SIGMA = 0.03
METAGGA = R2SCAN
LORBIT = 1
RWIGS = 0.85 0.85 1.45

       N       E                     dE             d eps       ncg     rms          rms(c)
DAV:   6    -0.632312015044E+03    0.22223E-03   -0.56003E-04 14936   0.115E-01    0.674E-02
DAV:   7    -0.632311999232E+03    0.15812E-04   -0.25324E-04 13312   0.638E-02
   1 F= -.63231200E+03 E0= -.63231200E+03  d E =-.145833E-23

band   168 # energy    2.46933771 # occ.  2.00000000
ion      s     py     pz     px    dxy    dyz    dz2    dxz  x2-y2  fy3x2   fxyz   fyz2    fz3   fxz2   fzx2    fx3    tot
    1  0.000  0.000  0.000  0.000  0.000  0.000  0.000  0.000  0.000  0.000  0.000  0.000  0.000  0.000  0.000  0.000  0.001
    2  0.000  0.000  0.000  0.000  0.000  0.000  0.000  0.000  0.000  0.000  0.000  0.000  0.000  0.000  0.000  0.000  0.000
    3  0.000  0.000  0.000  0.000  0.000  0.000  0.000  0.000  0.000  0.000  0.000  0.000  0.000  0.000  0.000  0.000  0.001
    4  0.000  0.000  0.000  0.000  0.000  0.000  0.000  0.000  0.000  0.000  0.000  0.000  0.000  0.000  0.000  0.000  0.000
    5  0.000  0.000  0.000  0.000  0.000  0.000  0.000  0.000  0.000  0.000  0.000  0.000  0.000  0.000  0.000  0.000  0.000
    6  0.000  0.000  0.000  0.000  0.000  0.000  0.000  0.000  0.000  0.000  0.000  0.000  0.000  0.000  0.000  0.000  0.000
    7  0.000  0.027  0.001  0.017  0.000  0.000  0.000  0.000  0.000  0.000  0.000  0.000  0.000  0.000  0.000  0.000  0.045
    8  0.000  0.000  0.003  0.000  0.000  0.000  0.000  0.000  0.000  0.000  0.000  0.000  0.000  0.000  0.000  0.000  0.003
    9  0.000  0.001  0.002  0.005  0.000  0.000  0.000  0.000  0.000  0.000  0.000  0.000  0.000  0.000  0.000  0.000  0.007
   10  0.000  0.027  0.001  0.017  0.000  0.000  0.000  0.000  0.000  0.000  0.000  0.000  0.000  0.000  0.000  0.000  0.045
   11  0.000  0.027  0.001  0.017  0.000  0.000  0.000  0.000  0.000  0.000  0.000  0.000  0.000  0.000  0.000  0.000  0.045
   12  0.000  0.017  0.007  0.000  0.000  0.000  0.000  0.000  0.000  0.000  0.000  0.000  0.000  0.000  0.000  0.000  0.024
   13  0.000  0.000  0.000  0.050  0.000  0.000  0.000  0.000  0.000  0.000  0.000  0.000  0.000  0.000  0.000  0.000  0.051
   14  0.000  0.000  0.013  0.000  0.000  0.000  0.000  0.000  0.000  0.000  0.000  0.000  0.000  0.000  0.000  0.000  0.013
   15  0.000  0.027  0.001  0.017  0.000  0.000  0.000  0.000  0.000  0.000  0.000  0.000  0.000  0.000  0.000  0.000  0.045
   16  0.000  0.000  0.001  0.002  0.000  0.000  0.000  0.000  0.000  0.000  0.000  0.000  0.000  0.000  0.000  0.000  0.003
   17  0.000  0.001  0.002  0.005  0.000  0.000  0.000  0.000  0.000  0.000  0.000  0.000  0.000  0.000  0.000  0.000  0.007
   18  0.000  0.000  0.001  0.002  0.000  0.000  0.000  0.000  0.000  0.000  0.000  0.000  0.000  0.000  0.000  0.000  0.003
   19  0.000  0.024  0.000  0.010  0.000  0.000  0.000  0.000  0.000  0.000  0.000  0.000  0.000  0.000  0.000  0.000  0.034
   20  0.000  0.024  0.000  0.010  0.000  0.000  0.000  0.000  0.000  0.000  0.000  0.000  0.000  0.000  0.000  0.000  0.034
   21  0.000  0.017  0.007  0.000  0.000  0.000  0.000  0.000  0.000  0.000  0.000  0.000  0.000  0.000  0.000  0.000  0.024
   22  0.000  0.000  0.000  0.050  0.000  0.000  0.000  0.000  0.000  0.000  0.000  0.000  0.000  0.000  0.000  0.000  0.051
   23  0.000  0.024  0.000  0.010  0.000  0.000  0.000  0.000  0.000  0.000  0.000  0.000  0.000  0.000  0.000  0.000  0.034
   24  0.000  0.000  0.000  0.050  0.000  0.000  0.000  0.000  0.000  0.000  0.000  0.000  0.000  0.000  0.000  0.000  0.051
   25  0.000  0.000  0.000  0.050  0.000  0.000  0.000  0.000  0.000  0.000  0.000  0.000  0.000  0.000  0.000  0.000  0.051
   26  0.000  0.000  0.003  0.000  0.000  0.000  0.000  0.000  0.000  0.000  0.000  0.000  0.000  0.000  0.000  0.000  0.003
   27  0.000  0.000  0.013  0.000  0.000  0.000  0.000  0.000  0.000  0.000  0.000  0.000  0.000  0.000  0.000  0.000  0.013
   28  0.000  0.017  0.007  0.000  0.000  0.000  0.000  0.000  0.000  0.000  0.000  0.000  0.000  0.000  0.000  0.000  0.024
   29  0.000  0.000  0.003  0.000  0.000  0.000  0.000  0.000  0.000  0.000  0.000  0.000  0.000  0.000  0.000  0.000  0.003
   30  0.000  0.024  0.000  0.010  0.000  0.000  0.000  0.000  0.000  0.000  0.000  0.000  0.000  0.000  0.000  0.000  0.034
   31  0.000  0.000  0.003  0.000  0.000  0.000  0.000  0.000  0.000  0.000  0.000  0.000  0.000  0.000  0.000  0.000  0.003
   32  0.000  0.000  0.001  0.002  0.000  0.000  0.000  0.000  0.000  0.000  0.000  0.000  0.000  0.000  0.000  0.000  0.003
   33  0.000  0.001  0.002  0.005  0.000  0.000  0.000  0.000  0.000  0.000  0.000  0.000  0.000  0.000  0.000  0.000  0.007
   34  0.000  0.017  0.007  0.000  0.000  0.000  0.000  0.000  0.000  0.000  0.000  0.000  0.000  0.000  0.000  0.000  0.024
   35  0.000  0.001  0.002  0.005  0.000  0.000  0.000  0.000  0.000  0.000  0.000  0.000  0.000  0.000  0.000  0.000  0.007
   36  0.000  0.000  0.001  0.002  0.000  0.000  0.000  0.000  0.000  0.000  0.000  0.000  0.000  0.000  0.000  0.000  0.003
   37  0.000  0.002  0.000  0.000  0.000  0.000  0.000  0.000  0.002  0.000  0.000  0.000  0.000  0.000  0.000  0.000  0.005
   38  0.000  0.000  0.000  0.002  0.001  0.000  0.000  0.001  0.000  0.000  0.000  0.000  0.000  0.000  0.000  0.000  0.005
   39  0.000  0.002  0.000  0.000  0.000  0.000  0.000  0.000  0.002  0.000  0.000  0.000  0.000  0.000  0.000  0.000  0.005
   40  0.000  0.002  0.000  0.000  0.000  0.000  0.000  0.000  0.002  0.000  0.000  0.000  0.000  0.000  0.000  0.000  0.005
   41  0.000  0.000  0.000  0.002  0.001  0.000  0.000  0.001  0.000  0.000  0.000  0.000  0.000  0.000  0.000  0.000  0.005
   42  0.000  0.001  0.000  0.000  0.001  0.001  0.000  0.000  0.001  0.000  0.000  0.000  0.000  0.000  0.000  0.000  0.005
   43  0.000  0.001  0.000  0.000  0.001  0.001  0.000  0.000  0.001  0.000  0.000  0.000  0.000  0.000  0.000  0.000  0.005
   44  0.000  0.000  0.000  0.002  0.001  0.000  0.000  0.001  0.000  0.000  0.000  0.000  0.000  0.000  0.000  0.000  0.005
   45  0.000  0.001  0.000  0.000  0.001  0.001  0.000  0.000  0.001  0.000  0.000  0.000  0.000  0.000  0.000  0.000  0.005
   46  0.000  0.001  0.000  0.000  0.001  0.001  0.000  0.000  0.001  0.000  0.000  0.000  0.000  0.000  0.000  0.000  0.005
   47  0.000  0.000  0.000  0.002  0.001  0.000  0.000  0.001  0.000  0.000  0.000  0.000  0.000  0.000  0.000  0.000  0.005
   48  0.000  0.002  0.000  0.000  0.000  0.000  0.000  0.000  0.002  0.000  0.000  0.000  0.000  0.000  0.000  0.000  0.005
tot    0.000  0.293  0.082  0.348  0.010  0.004  0.000  0.003  0.012  0.000  0.001  0.002  0.002  0.002  0.001  0.000  0.761
```

In LAK, on a 5×5×2 mesh, the highest filled level is at 2.6357 eV. The settings and the last cycles are below, and then, as a sample of VASP's projections, those of the highest filled band at the first k-point. The atoms are 6 C, 30 O, 12 Y, in that order.

```
ENCUT = 500
ISMEAR = 0
SIGMA = 0.03
METAGGA = LAK
LORBIT = 1
RWIGS = 0.85 0.85 1.45

       N       E                     dE             d eps       ncg     rms          rms(c)
DAV:   6    -0.152375723375E+03    0.26710E-04   -0.30092E-03 16048   0.225E-01    0.115E-01
DAV:   7    -0.152375754829E+03   -0.31454E-04   -0.42930E-04 12632   0.880E-02
   1 F= -.15237575E+03 E0= -.15237575E+03  d E =-.543045E-31

band   168 # energy    2.61719682 # occ.  2.00000000
ion      s     py     pz     px    dxy    dyz    dz2    dxz  x2-y2  fy3x2   fxyz   fyz2    fz3   fxz2   fzx2    fx3    tot
    1  0.000  0.000  0.000  0.000  0.000  0.000  0.000  0.000  0.000  0.000  0.000  0.000  0.000  0.000  0.000  0.000  0.001
    2  0.000  0.000  0.000  0.000  0.000  0.000  0.000  0.000  0.000  0.000  0.000  0.000  0.000  0.000  0.000  0.000  0.000
    3  0.000  0.000  0.000  0.000  0.000  0.000  0.000  0.000  0.000  0.000  0.000  0.000  0.000  0.000  0.000  0.000  0.001
    4  0.000  0.000  0.000  0.000  0.000  0.000  0.000  0.000  0.000  0.000  0.000  0.000  0.000  0.000  0.000  0.000  0.000
    5  0.000  0.000  0.000  0.000  0.000  0.000  0.000  0.000  0.000  0.000  0.000  0.000  0.000  0.000  0.000  0.000  0.000
    6  0.000  0.000  0.000  0.000  0.000  0.000  0.000  0.000  0.000  0.000  0.000  0.000  0.000  0.000  0.000  0.000  0.000
    7  0.000  0.028  0.000  0.017  0.000  0.000  0.000  0.000  0.000  0.000  0.000  0.000  0.000  0.000  0.000  0.000  0.046
    8  0.000  0.000  0.003  0.000  0.000  0.000  0.000  0.000  0.000  0.000  0.000  0.000  0.000  0.000  0.000  0.000  0.003
    9  0.000  0.001  0.002  0.004  0.000  0.000  0.000  0.000  0.000  0.000  0.000  0.000  0.000  0.000  0.000  0.000  0.007
   10  0.000  0.028  0.000  0.017  0.000  0.000  0.000  0.000  0.000  0.000  0.000  0.000  0.000  0.000  0.000  0.000  0.046
   11  0.000  0.028  0.000  0.017  0.000  0.000  0.000  0.000  0.000  0.000  0.000  0.000  0.000  0.000  0.000  0.000  0.046
   12  0.000  0.016  0.006  0.000  0.000  0.000  0.000  0.000  0.000  0.000  0.000  0.000  0.000  0.000  0.000  0.000  0.022
   13  0.000  0.000  0.000  0.051  0.000  0.000  0.000  0.000  0.000  0.000  0.000  0.000  0.000  0.000  0.000  0.000  0.051
   14  0.000  0.000  0.012  0.000  0.000  0.000  0.000  0.000  0.000  0.000  0.000  0.000  0.000  0.000  0.000  0.000  0.012
   15  0.000  0.028  0.000  0.017  0.000  0.000  0.000  0.000  0.000  0.000  0.000  0.000  0.000  0.000  0.000  0.000  0.046
   16  0.000  0.000  0.001  0.002  0.000  0.000  0.000  0.000  0.000  0.000  0.000  0.000  0.000  0.000  0.000  0.000  0.003
   17  0.000  0.001  0.002  0.004  0.000  0.000  0.000  0.000  0.000  0.000  0.000  0.000  0.000  0.000  0.000  0.000  0.007
   18  0.000  0.000  0.001  0.002  0.000  0.000  0.000  0.000  0.000  0.000  0.000  0.000  0.000  0.000  0.000  0.000  0.003
   19  0.000  0.025  0.000  0.010  0.000  0.000  0.000  0.000  0.000  0.000  0.000  0.000  0.000  0.000  0.000  0.000  0.035
   20  0.000  0.025  0.000  0.010  0.000  0.000  0.000  0.000  0.000  0.000  0.000  0.000  0.000  0.000  0.000  0.000  0.035
   21  0.000  0.016  0.006  0.000  0.000  0.000  0.000  0.000  0.000  0.000  0.000  0.000  0.000  0.000  0.000  0.000  0.022
   22  0.000  0.000  0.000  0.051  0.000  0.000  0.000  0.000  0.000  0.000  0.000  0.000  0.000  0.000  0.000  0.000  0.051
   23  0.000  0.025  0.000  0.010  0.000  0.000  0.000  0.000  0.000  0.000  0.000  0.000  0.000  0.000  0.000  0.000  0.035
   24  0.000  0.000  0.000  0.051  0.000  0.000  0.000  0.000  0.000  0.000  0.000  0.000  0.000  0.000  0.000  0.000  0.051
   25  0.000  0.000  0.000  0.051  0.000  0.000  0.000  0.000  0.000  0.000  0.000  0.000  0.000  0.000  0.000  0.000  0.051
   26  0.000  0.000  0.003  0.000  0.000  0.000  0.000  0.000  0.000  0.000  0.000  0.000  0.000  0.000  0.000  0.000  0.003
   27  0.000  0.000  0.012  0.000  0.000  0.000  0.000  0.000  0.000  0.000  0.000  0.000  0.000  0.000  0.000  0.000  0.012
   28  0.000  0.016  0.006  0.000  0.000  0.000  0.000  0.000  0.000  0.000  0.000  0.000  0.000  0.000  0.000  0.000  0.022
   29  0.000  0.000  0.003  0.000  0.000  0.000  0.000  0.000  0.000  0.000  0.000  0.000  0.000  0.000  0.000  0.000  0.003
   30  0.000  0.025  0.000  0.010  0.000  0.000  0.000  0.000  0.000  0.000  0.000  0.000  0.000  0.000  0.000  0.000  0.035
   31  0.000  0.000  0.003  0.000  0.000  0.000  0.000  0.000  0.000  0.000  0.000  0.000  0.000  0.000  0.000  0.000  0.003
   32  0.000  0.000  0.001  0.002  0.000  0.000  0.000  0.000  0.000  0.000  0.000  0.000  0.000  0.000  0.000  0.000  0.003
   33  0.000  0.001  0.002  0.004  0.000  0.000  0.000  0.000  0.000  0.000  0.000  0.000  0.000  0.000  0.000  0.000  0.007
   34  0.000  0.016  0.006  0.000  0.000  0.000  0.000  0.000  0.000  0.000  0.000  0.000  0.000  0.000  0.000  0.000  0.022
   35  0.000  0.001  0.002  0.004  0.000  0.000  0.000  0.000  0.000  0.000  0.000  0.000  0.000  0.000  0.000  0.000  0.007
   36  0.000  0.000  0.001  0.002  0.000  0.000  0.000  0.000  0.000  0.000  0.000  0.000  0.000  0.000  0.000  0.000  0.003
   37  0.000  0.002  0.000  0.000  0.000  0.000  0.000  0.000  0.002  0.000  0.000  0.000  0.000  0.000  0.000  0.000  0.005
   38  0.000  0.000  0.000  0.002  0.001  0.000  0.000  0.001  0.000  0.000  0.000  0.000  0.000  0.000  0.000  0.000  0.005
   39  0.000  0.002  0.000  0.000  0.000  0.000  0.000  0.000  0.002  0.000  0.000  0.000  0.000  0.000  0.000  0.000  0.005
   40  0.000  0.002  0.000  0.000  0.000  0.000  0.000  0.000  0.002  0.000  0.000  0.000  0.000  0.000  0.000  0.000  0.005
   41  0.000  0.000  0.000  0.002  0.001  0.000  0.000  0.001  0.000  0.000  0.000  0.000  0.000  0.000  0.000  0.000  0.005
   42  0.000  0.001  0.000  0.000  0.001  0.001  0.000  0.000  0.001  0.000  0.000  0.000  0.000  0.000  0.000  0.000  0.005
   43  0.000  0.001  0.000  0.000  0.001  0.001  0.000  0.000  0.001  0.000  0.000  0.000  0.000  0.000  0.000  0.000  0.005
   44  0.000  0.000  0.000  0.002  0.001  0.000  0.000  0.001  0.000  0.000  0.000  0.000  0.000  0.000  0.000  0.000  0.005
   45  0.000  0.001  0.000  0.000  0.001  0.001  0.000  0.000  0.001  0.000  0.000  0.000  0.000  0.000  0.000  0.000  0.005
   46  0.000  0.001  0.000  0.000  0.001  0.001  0.000  0.000  0.001  0.000  0.000  0.000  0.000  0.000  0.000  0.000  0.005
   47  0.000  0.000  0.000  0.002  0.001  0.000  0.000  0.001  0.000  0.000  0.000  0.000  0.000  0.000  0.000  0.000  0.005
   48  0.000  0.002  0.000  0.000  0.000  0.000  0.000  0.000  0.002  0.000  0.000  0.000  0.000  0.000  0.000  0.000  0.005
tot    0.000  0.295  0.076  0.350  0.010  0.004  0.000  0.004  0.012  0.000  0.001  0.002  0.002  0.002  0.001  0.000  0.758
```

The filled states of r²SCAN, per eV and atom, summed from VASP's projections with a Gaussian of standard deviation 0.15 eV, and the two spectra in barns per eV and atom, are below. Rows with next to no filled states are left out.

| Binding energy (eV) | C s | C p | C d | O s | O p | O d | Y s | Y p | Y d | Y f | At 1.5 keV | At 6 keV |
| --- | --- | --- | --- | --- | --- | --- | --- | --- | --- | --- | --- | --- |
| -0.4 | 0.000 | 0.000 | 0.000 | 0.000 | 0.001 | 0.000 | 0.000 | 0.000 | 0.000 | 0.000 | 3.38 | 0.0493 |
| -0.2 | 0.000 | 0.000 | 0.000 | 0.000 | 0.026 | 0.000 | 0.000 | 0.001 | 0.001 | 0.000 | 14.8 | 0.215 |
| 0.0 | 0.000 | 0.000 | 0.000 | 0.000 | 0.209 | 0.000 | 0.001 | 0.005 | 0.008 | 0.003 | 40.2 | 0.576 |
| 0.2 | 0.000 | 0.001 | 0.001 | 0.001 | 0.551 | 0.000 | 0.003 | 0.012 | 0.025 | 0.009 | 70.6 | 0.993 |
| 0.4 | 0.000 | 0.001 | 0.001 | 0.001 | 0.643 | 0.000 | 0.003 | 0.014 | 0.036 | 0.011 | 86.2 | 1.19 |
| 0.6 | 0.000 | 0.001 | 0.001 | 0.001 | 0.485 | 0.000 | 0.002 | 0.010 | 0.034 | 0.008 | 85.3 | 1.17 |
| 0.8 | 0.000 | 0.001 | 0.001 | 0.001 | 0.426 | 0.000 | 0.003 | 0.008 | 0.037 | 0.007 | 84.9 | 1.2 |
| 1.0 | 0.000 | 0.002 | 0.003 | 0.002 | 0.507 | 0.000 | 0.006 | 0.011 | 0.046 | 0.009 | 94 | 1.42 |
| 1.2 | 0.000 | 0.003 | 0.004 | 0.002 | 0.551 | 0.000 | 0.006 | 0.015 | 0.046 | 0.009 | 108 | 1.73 |
| 1.4 | 0.000 | 0.004 | 0.006 | 0.002 | 0.601 | 0.000 | 0.005 | 0.021 | 0.049 | 0.008 | 121 | 2.02 |
| 1.6 | 0.000 | 0.004 | 0.006 | 0.003 | 0.645 | 0.000 | 0.007 | 0.025 | 0.057 | 0.008 | 126 | 2.14 |
| 1.8 | 0.000 | 0.004 | 0.006 | 0.002 | 0.525 | 0.000 | 0.006 | 0.019 | 0.050 | 0.005 | 120 | 2.01 |
| 2.0 | 0.000 | 0.005 | 0.009 | 0.002 | 0.529 | 0.000 | 0.004 | 0.017 | 0.051 | 0.003 | 115 | 1.86 |
| 2.2 | 0.000 | 0.006 | 0.011 | 0.002 | 0.604 | 0.000 | 0.005 | 0.019 | 0.059 | 0.003 | 113 | 1.75 |
| 2.4 | 0.000 | 0.004 | 0.011 | 0.002 | 0.534 | 0.000 | 0.005 | 0.014 | 0.054 | 0.002 | 104 | 1.55 |
| 2.6 | 0.000 | 0.003 | 0.010 | 0.001 | 0.463 | 0.000 | 0.004 | 0.010 | 0.052 | 0.002 | 86.9 | 1.29 |
| 2.8 | 0.000 | 0.003 | 0.009 | 0.001 | 0.317 | 0.000 | 0.004 | 0.007 | 0.030 | 0.001 | 70.9 | 1.16 |
| 3.0 | 0.000 | 0.005 | 0.012 | 0.002 | 0.317 | 0.000 | 0.009 | 0.007 | 0.020 | 0.001 | 60.6 | 1.17 |
| 3.2 | 0.000 | 0.004 | 0.011 | 0.002 | 0.299 | 0.000 | 0.012 | 0.006 | 0.017 | 0.000 | 49.8 | 1.09 |
| 3.4 | 0.000 | 0.002 | 0.005 | 0.001 | 0.156 | 0.000 | 0.008 | 0.002 | 0.010 | 0.000 | 31.8 | 0.743 |
| 3.6 | 0.000 | 0.000 | 0.001 | 0.000 | 0.028 | 0.000 | 0.002 | 0.000 | 0.002 | 0.000 | 13.7 | 0.331 |
| 3.8 | 0.000 | 0.000 | 0.000 | 0.000 | 0.001 | 0.000 | 0.000 | 0.000 | 0.000 | 0.000 | 3.66 | 0.0905 |
| 5.0 | 0.000 | 0.002 | 0.000 | 0.000 | 0.004 | 0.000 | 0.000 | 0.000 | 0.000 | 0.000 | 3.78 | 0.0516 |
| 5.2 | 0.000 | 0.017 | 0.000 | 0.003 | 0.040 | 0.001 | 0.000 | 0.000 | 0.001 | 0.000 | 10.3 | 0.14 |
| 5.4 | 0.001 | 0.046 | 0.000 | 0.009 | 0.109 | 0.002 | 0.000 | 0.000 | 0.002 | 0.000 | 17.5 | 0.238 |
| 5.6 | 0.001 | 0.049 | 0.000 | 0.009 | 0.117 | 0.002 | 0.000 | 0.001 | 0.002 | 0.000 | 20.4 | 0.276 |
| 5.8 | 0.001 | 0.034 | 0.000 | 0.007 | 0.083 | 0.002 | 0.000 | 0.000 | 0.002 | 0.000 | 19.5 | 0.269 |
| 6.0 | 0.000 | 0.029 | 0.000 | 0.006 | 0.072 | 0.001 | 0.000 | 0.001 | 0.002 | 0.000 | 21.8 | 0.319 |
| 6.2 | 0.001 | 0.045 | 0.000 | 0.011 | 0.118 | 0.002 | 0.000 | 0.002 | 0.003 | 0.000 | 33 | 0.523 |
| 6.4 | 0.001 | 0.068 | 0.000 | 0.019 | 0.182 | 0.003 | 0.001 | 0.004 | 0.004 | 0.000 | 54.1 | 0.906 |
| 6.6 | 0.000 | 0.102 | 0.000 | 0.036 | 0.292 | 0.005 | 0.002 | 0.007 | 0.010 | 0.001 | 78.4 | 1.35 |
| 6.8 | 0.000 | 0.135 | 0.000 | 0.047 | 0.384 | 0.006 | 0.003 | 0.009 | 0.013 | 0.002 | 86.2 | 1.49 |
| 7.0 | 0.000 | 0.107 | 0.000 | 0.026 | 0.280 | 0.004 | 0.002 | 0.006 | 0.009 | 0.001 | 65.4 | 1.11 |
| 7.2 | 0.000 | 0.037 | 0.000 | 0.006 | 0.091 | 0.002 | 0.001 | 0.002 | 0.003 | 0.000 | 32.7 | 0.544 |
| 7.4 | 0.000 | 0.003 | 0.000 | 0.000 | 0.007 | 0.000 | 0.000 | 0.000 | 0.000 | 0.000 | 10.4 | 0.17 |
| 8.0 | 0.004 | 0.000 | 0.000 | 0.004 | 0.010 | 0.000 | 0.000 | 0.000 | 0.000 | 0.000 | 39.6 | 0.74 |
| 8.2 | 0.045 | 0.001 | 0.000 | 0.047 | 0.105 | 0.002 | 0.001 | 0.004 | 0.003 | 0.000 | 97.5 | 1.82 |
| 8.4 | 0.104 | 0.003 | 0.000 | 0.110 | 0.241 | 0.004 | 0.003 | 0.009 | 0.008 | 0.001 | 134 | 2.49 |
| 8.6 | 0.051 | 0.002 | 0.000 | 0.055 | 0.120 | 0.002 | 0.001 | 0.004 | 0.004 | 0.001 | 103 | 1.91 |
| 8.8 | 0.005 | 0.000 | 0.000 | 0.006 | 0.012 | 0.000 | 0.000 | 0.000 | 0.000 | 0.000 | 43.7 | 0.812 |
| 15.2 | 0.000 | 0.000 | 0.000 | 0.016 | 0.000 | 0.000 | 0.000 | 0.005 | 0.000 | 0.000 | 143 | 3.4 |
| 15.4 | 0.000 | 0.000 | 0.000 | 0.191 | 0.000 | 0.000 | 0.001 | 0.053 | 0.005 | 0.001 | 384 | 9.07 |
| 15.6 | 0.000 | 0.000 | 0.000 | 0.516 | 0.001 | 0.000 | 0.003 | 0.136 | 0.013 | 0.003 | 610 | 14.4 |
| 15.8 | 0.000 | 0.000 | 0.000 | 0.453 | 0.001 | 0.000 | 0.004 | 0.106 | 0.011 | 0.003 | 612 | 14.3 |
| 16.0 | 0.000 | 0.000 | 0.000 | 0.263 | 0.001 | 0.000 | 0.004 | 0.048 | 0.005 | 0.002 | 423 | 9.77 |
| 16.2 | 0.000 | 0.000 | 0.000 | 0.123 | 0.000 | 0.000 | 0.002 | 0.015 | 0.003 | 0.001 | 218 | 4.94 |
| 16.4 | 0.000 | 0.000 | 0.000 | 0.033 | 0.000 | 0.000 | 0.000 | 0.002 | 0.001 | 0.000 | 84.8 | 1.88 |
| 16.6 | 0.000 | 0.000 | 0.000 | 0.003 | 0.000 | 0.000 | 0.000 | 0.000 | 0.000 | 0.000 | 23.6 | 0.509 |
| 19.0 | 0.000 | 0.002 | 0.000 | 0.008 | 0.001 | 0.000 | 0.000 | 0.008 | 0.000 | 0.000 | 187 | 5.1 |
| 19.2 | 0.000 | 0.030 | 0.003 | 0.128 | 0.010 | 0.001 | 0.000 | 0.123 | 0.000 | 0.000 | 537 | 14.6 |
| 19.4 | 0.000 | 0.104 | 0.009 | 0.453 | 0.036 | 0.002 | 0.001 | 0.395 | 0.001 | 0.000 | 875 | 23.6 |
| 19.6 | 0.000 | 0.088 | 0.008 | 0.391 | 0.030 | 0.002 | 0.001 | 0.290 | 0.001 | 0.000 | 883 | 24.1 |
| 19.8 | 0.000 | 0.020 | 0.002 | 0.091 | 0.007 | 0.000 | 0.000 | 0.095 | 0.000 | 0.000 | 867 | 25.3 |
| 20.0 | 0.003 | 0.002 | 0.000 | 0.014 | 0.005 | 0.000 | 0.000 | 0.480 | 0.000 | 0.000 | 1390 | 43.2 |
| 20.2 | 0.006 | 0.005 | 0.000 | 0.038 | 0.012 | 0.000 | 0.000 | 1.404 | 0.000 | 0.000 | 2110 | 66.4 |
| 20.4 | 0.005 | 0.013 | 0.001 | 0.088 | 0.012 | 0.000 | 0.000 | 1.228 | 0.000 | 0.000 | 2200 | 69 |
| 20.6 | 0.003 | 0.019 | 0.002 | 0.125 | 0.009 | 0.000 | 0.000 | 0.655 | 0.000 | 0.000 | 1750 | 54 |
| 20.8 | 0.002 | 0.022 | 0.002 | 0.148 | 0.007 | 0.000 | 0.000 | 0.490 | 0.000 | 0.000 | 1400 | 42.6 |
| 21.0 | 0.002 | 0.024 | 0.002 | 0.183 | 0.007 | 0.000 | 0.001 | 0.584 | 0.000 | 0.000 | 1310 | 39.4 |
| 21.2 | 0.001 | 0.020 | 0.002 | 0.182 | 0.005 | 0.000 | 0.000 | 0.597 | 0.000 | 0.000 | 1130 | 34.1 |
| 21.4 | 0.000 | 0.009 | 0.001 | 0.089 | 0.002 | 0.000 | 0.000 | 0.285 | 0.000 | 0.000 | 719 | 21.6 |
| 21.6 | 0.000 | 0.001 | 0.000 | 0.013 | 0.000 | 0.000 | 0.000 | 0.042 | 0.000 | 0.000 | 295 | 8.87 |
| 21.8 | 0.000 | 0.000 | 0.000 | 0.000 | 0.000 | 0.000 | 0.000 | 0.001 | 0.000 | 0.000 | 73.6 | 2.21 |
| 23.0 | 0.006 | 0.000 | 0.000 | 0.013 | 0.002 | 0.000 | 0.000 | 0.001 | 0.000 | 0.000 | 79.1 | 1.59 |
| 23.2 | 0.058 | 0.000 | 0.002 | 0.127 | 0.016 | 0.001 | 0.000 | 0.009 | 0.000 | 0.000 | 195 | 3.93 |
| 23.4 | 0.127 | 0.000 | 0.004 | 0.278 | 0.036 | 0.003 | 0.000 | 0.021 | 0.000 | 0.000 | 276 | 5.58 |
| 23.6 | 0.081 | 0.000 | 0.003 | 0.179 | 0.022 | 0.002 | 0.000 | 0.014 | 0.000 | 0.000 | 230 | 4.64 |
| 23.8 | 0.017 | 0.000 | 0.001 | 0.038 | 0.005 | 0.000 | 0.000 | 0.003 | 0.000 | 0.000 | 113 | 2.29 |
| 24.0 | 0.001 | 0.000 | 0.000 | 0.002 | 0.000 | 0.000 | 0.000 | 0.000 | 0.000 | 0.000 | 32.9 | 0.668 |

The peaks at 1.5 keV are below. A peak's place in LAK is the energy that has the same share of the electrons above it.

| Phase | Binding energy (eV) | In LAK (eV) | Height (b/eV per atom) | Made of |
| --- | --- | --- | --- | --- |
| Y2CO5 | 1.6 ± <0.1 | 1.6 | 126 | O p 38%, Y p 30%, Y d 24% |
| Y2CO5 | 6.8 ± 0.1 | 6.9 | 86.2 | O s 45%, O p 29%, Y p 14% |
| Y2CO5 | 8.4 ± 0.2 | 8.6 | 134 | O s 56%, C s 25% |
| Y2CO5 | 15.7 ± 0.5 | 16.2 | 644 | O s 68%, Y p 31% |
| Y2CO5 | 19.5 ± 0.4 | 19.9 | 920 | Y p 61%, O s 38% |
| Y2CO5 | 20.3 ± 0.2 | 20.5 | 2260 | Y p 97% |
| Y2CO5 | 23.4 ± 0.5 | 23.9 | 276 | O s 73%, C s 16%, Y p 10% |

### MnO, a competing phase

In r²SCAN, on a 14×14×14 mesh, the Fermi level is at 8.1408 eV. The settings and the last cycles are below, and then, as a sample of VASP's projections, those of the highest filled band of spin up at the first k-point. The atoms are 1 O, 1 Mn, in that order.

```
ENCUT = 500
ISMEAR = 0
SIGMA = 0.1
ISPIN = 2
METAGGA = R2SCAN
LORBIT = 1
RWIGS = 0.85 1.39

       N       E                     dE             d eps       ncg     rms          rms(c)
DAV:  19    -0.261304549197E+02   -0.25238E-05   -0.32148E-07  5560   0.149E-02    0.120E-03
DAV:  20    -0.261304561090E+02   -0.11893E-05   -0.23410E-07  5324   0.195E-02
   1 F= -.26130456E+02 E0= -.26130360E+02  d E =-.192192E-03  mag=     4.9990

band    14 # energy    7.95616022 # occ.  0.99548376
ion      s     py     pz     px    dxy    dyz    dz2    dxz  x2-y2  fy3x2   fxyz   fyz2    fz3   fxz2   fzx2    fx3    tot
    1  0.202  0.000  0.000  0.000  0.000  0.000  0.000  0.000  0.000  0.000  0.000  0.000  0.000  0.000  0.000  0.000  0.202
    2  0.402  0.000  0.000  0.000  0.000  0.000  0.000  0.000  0.000  0.000  0.000  0.000  0.000  0.000  0.000  0.000  0.402
tot    0.604  0.000  0.000  0.000  0.000  0.000  0.000  0.000  0.000  0.000  0.000  0.000  0.000  0.000  0.000  0.000  0.604
```

In LAK, on a 14×14×14 mesh, the Fermi level is at 8.3499 eV. The settings and the last cycles are below, and then, as a sample of VASP's projections, those of the highest filled band of spin up at the first k-point. The atoms are 1 O, 1 Mn, in that order.

```
ENCUT = 500
ISMEAR = 0
SIGMA = 0.1
ISPIN = 2
METAGGA = LAK
LORBIT = 1
RWIGS = 0.85 1.39

       N       E                     dE             d eps       ncg     rms          rms(c)
DAV:  18    -0.938699766994E+01   -0.18697E-04   -0.78390E-06 10364   0.553E-02    0.322E-03
DAV:  19    -0.938699576390E+01    0.19060E-05   -0.62293E-07  5724   0.258E-02
   1 F= -.93869958E+01 E0= -.93869854E+01  d E =-.206504E-04  mag=     5.0000

band    13 # energy    5.15226723 # occ.  1.00000000
ion      s     py     pz     px    dxy    dyz    dz2    dxz  x2-y2  fy3x2   fxyz   fyz2    fz3   fxz2   fzx2    fx3    tot
    1  0.000  0.000  0.000  0.000  0.000  0.000  0.000  0.000  0.005  0.000  0.000  0.000  0.000  0.000  0.000  0.000  0.005
    2  0.000  0.000  0.000  0.000  0.000  0.000  0.000  0.000  0.954  0.000  0.000  0.000  0.000  0.000  0.000  0.000  0.954
tot    0.000  0.000  0.000  0.000  0.000  0.000  0.000  0.000  0.958  0.000  0.000  0.000  0.000  0.000  0.000  0.000  0.958
```

The filled states of r²SCAN, per eV and atom, summed from VASP's projections with a Gaussian of standard deviation 0.15 eV, and the two spectra in barns per eV and atom, are below. Rows with next to no filled states are left out.

| Binding energy (eV) | O s | O p | Mn s | Mn p | Mn d | Mn f | At 1.5 keV | At 6 keV |
| --- | --- | --- | --- | --- | --- | --- | --- | --- |
| -0.2 | 0.000 | 0.001 | 0.000 | 0.000 | 0.003 | 0.000 | 6.57 | 0.029 |
| 0.0 | 0.000 | 0.020 | 0.000 | 0.000 | 0.037 | 0.000 | 20.9 | 0.0934 |
| 0.2 | 0.000 | 0.073 | 0.000 | 0.001 | 0.139 | 0.000 | 42.9 | 0.196 |
| 0.4 | 0.001 | 0.101 | 0.000 | 0.003 | 0.200 | 0.001 | 62.7 | 0.301 |
| 0.6 | 0.002 | 0.103 | 0.001 | 0.005 | 0.224 | 0.001 | 74.8 | 0.389 |
| 0.8 | 0.002 | 0.097 | 0.002 | 0.006 | 0.229 | 0.001 | 81.8 | 0.467 |
| 1.0 | 0.003 | 0.092 | 0.003 | 0.006 | 0.244 | 0.002 | 88 | 0.549 |
| 1.2 | 0.005 | 0.091 | 0.005 | 0.008 | 0.274 | 0.002 | 93.3 | 0.621 |
| 1.4 | 0.005 | 0.075 | 0.004 | 0.007 | 0.250 | 0.002 | 98.1 | 0.681 |
| 1.6 | 0.007 | 0.078 | 0.005 | 0.008 | 0.300 | 0.002 | 107 | 0.765 |
| 1.8 | 0.009 | 0.065 | 0.006 | 0.007 | 0.315 | 0.002 | 127 | 0.901 |
| 2.0 | 0.010 | 0.067 | 0.008 | 0.007 | 0.419 | 0.002 | 169 | 1.13 |
| 2.2 | 0.010 | 0.086 | 0.011 | 0.006 | 0.660 | 0.003 | 246 | 1.48 |
| 2.4 | 0.006 | 0.130 | 0.015 | 0.006 | 1.219 | 0.004 | 333 | 1.79 |
| 2.6 | 0.004 | 0.096 | 0.010 | 0.004 | 1.341 | 0.003 | 379 | 1.84 |
| 2.8 | 0.003 | 0.053 | 0.005 | 0.002 | 1.354 | 0.003 | 362 | 1.62 |
| 3.0 | 0.002 | 0.039 | 0.003 | 0.001 | 1.040 | 0.003 | 297 | 1.27 |
| 3.2 | 0.001 | 0.036 | 0.002 | 0.001 | 0.661 | 0.003 | 214 | 0.911 |
| 3.4 | 0.001 | 0.044 | 0.002 | 0.002 | 0.443 | 0.003 | 147 | 0.637 |
| 3.6 | 0.001 | 0.069 | 0.001 | 0.003 | 0.308 | 0.004 | 102 | 0.463 |
| 3.8 | 0.000 | 0.099 | 0.001 | 0.005 | 0.194 | 0.005 | 73.7 | 0.361 |
| 4.0 | 0.000 | 0.137 | 0.001 | 0.007 | 0.117 | 0.006 | 58 | 0.329 |
| 4.2 | 0.000 | 0.206 | 0.001 | 0.012 | 0.083 | 0.008 | 57.2 | 0.388 |
| 4.4 | 0.000 | 0.335 | 0.002 | 0.022 | 0.079 | 0.011 | 70.7 | 0.538 |
| 4.6 | 0.000 | 0.504 | 0.003 | 0.030 | 0.113 | 0.012 | 91.6 | 0.734 |
| 4.8 | 0.001 | 0.626 | 0.006 | 0.034 | 0.161 | 0.012 | 106 | 0.892 |
| 5.0 | 0.001 | 0.503 | 0.008 | 0.034 | 0.133 | 0.010 | 103 | 0.946 |
| 5.2 | 0.001 | 0.354 | 0.007 | 0.033 | 0.107 | 0.008 | 95.1 | 0.938 |
| 5.4 | 0.001 | 0.338 | 0.008 | 0.037 | 0.121 | 0.008 | 92.7 | 0.956 |
| 5.6 | 0.002 | 0.315 | 0.009 | 0.035 | 0.133 | 0.007 | 97.4 | 1.02 |
| 5.8 | 0.002 | 0.308 | 0.010 | 0.031 | 0.165 | 0.007 | 111 | 1.16 |
| 6.0 | 0.002 | 0.376 | 0.016 | 0.033 | 0.232 | 0.007 | 139 | 1.49 |
| 6.2 | 0.003 | 0.508 | 0.024 | 0.044 | 0.325 | 0.007 | 174 | 2.02 |
| 6.4 | 0.003 | 0.620 | 0.040 | 0.066 | 0.340 | 0.006 | 188 | 2.51 |
| 6.6 | 0.004 | 0.503 | 0.050 | 0.064 | 0.204 | 0.004 | 163 | 2.58 |
| 6.8 | 0.003 | 0.262 | 0.040 | 0.032 | 0.078 | 0.003 | 118 | 2.23 |
| 7.0 | 0.002 | 0.183 | 0.034 | 0.024 | 0.046 | 0.002 | 88.4 | 1.93 |
| 7.2 | 0.002 | 0.207 | 0.038 | 0.031 | 0.057 | 0.002 | 82.8 | 1.91 |
| 7.4 | 0.002 | 0.211 | 0.044 | 0.028 | 0.072 | 0.002 | 82.4 | 1.95 |
| 7.6 | 0.002 | 0.172 | 0.044 | 0.016 | 0.069 | 0.002 | 73.4 | 1.81 |
| 7.8 | 0.001 | 0.112 | 0.034 | 0.008 | 0.048 | 0.001 | 56.3 | 1.47 |
| 8.0 | 0.001 | 0.068 | 0.024 | 0.004 | 0.029 | 0.001 | 38.5 | 1.06 |
| 8.2 | 0.000 | 0.042 | 0.017 | 0.002 | 0.018 | 0.000 | 24.3 | 0.702 |
| 8.4 | 0.000 | 0.022 | 0.009 | 0.001 | 0.010 | 0.000 | 13.5 | 0.403 |
| 8.6 | 0.000 | 0.006 | 0.003 | 0.000 | 0.003 | 0.000 | 5.88 | 0.18 |
| 8.8 | 0.000 | 0.001 | 0.000 | 0.000 | 0.000 | 0.000 | 1.79 | 0.0554 |
| 19.4 | 0.003 | 0.000 | 0.000 | 0.000 | 0.000 | 0.000 | 59.4 | 1.15 |
| 19.6 | 0.081 | 0.000 | 0.000 | 0.002 | 0.003 | 0.001 | 213 | 4.15 |
| 19.8 | 0.479 | 0.000 | 0.003 | 0.015 | 0.017 | 0.004 | 443 | 8.66 |
| 20.0 | 0.643 | 0.000 | 0.007 | 0.021 | 0.019 | 0.006 | 593 | 11.6 |
| 20.2 | 0.440 | 0.000 | 0.009 | 0.014 | 0.011 | 0.004 | 647 | 12.7 |
| 20.4 | 0.712 | 0.000 | 0.011 | 0.021 | 0.022 | 0.006 | 692 | 13.7 |
| 20.6 | 0.687 | 0.000 | 0.014 | 0.020 | 0.019 | 0.005 | 629 | 12.5 |
| 20.8 | 0.310 | 0.000 | 0.012 | 0.009 | 0.005 | 0.002 | 421 | 8.41 |
| 21.0 | 0.136 | 0.000 | 0.008 | 0.003 | 0.001 | 0.001 | 218 | 4.43 |
| 21.2 | 0.065 | 0.000 | 0.005 | 0.001 | 0.000 | 0.000 | 99.9 | 2.06 |
| 21.4 | 0.022 | 0.000 | 0.002 | 0.000 | 0.000 | 0.000 | 40.9 | 0.859 |
| 21.6 | 0.003 | 0.000 | 0.000 | 0.000 | 0.000 | 0.000 | 13.1 | 0.279 |

The peaks at 1.5 keV are below. A peak's place in LAK is the energy that has the same share of the electrons above it.

| Phase | Binding energy (eV) | In LAK (eV) | Height (b/eV per atom) | Made of |
| --- | --- | --- | --- | --- |
| MnO | 2.6 ± <0.1 | 2.6 | 379 | Mn d 94% |
| MnO | 6.4 ± <0.1 | 6.4 | 188 | Mn d 42%, O p 23%, Mn p 18%, Mn s 15% |
| MnO | 20.4 ± 0.5 | 20.9 | 692 | O s 97% |

### Y2O3, a competing phase

In r²SCAN, on a 4×4×4 mesh, the highest filled level is at 1.6531 eV. The settings and the last cycles are below, and then, as a sample of VASP's projections, those of the highest filled band at the first k-point. The atoms are 24 O, 16 Y, in that order.

```
ENCUT = 500
ISMEAR = 0
SIGMA = 0.03
METAGGA = R2SCAN
LORBIT = 1
RWIGS = 0.85 1.45

       N       E                     dE             d eps       ncg     rms          rms(c)
DAV:   6    -0.624540119882E+03    0.25102E-04   -0.67334E-04  4360   0.807E-02    0.365E-02
DAV:   7    -0.624540139718E+03   -0.19835E-04   -0.40501E-05  2352   0.274E-02
   1 F= -.62454014E+03 E0= -.62454014E+03  d E =-.885732E-25

band   160 # energy    1.62152594 # occ.  2.00000000
ion      s     py     pz     px    dxy    dyz    dz2    dxz  x2-y2  fy3x2   fxyz   fyz2    fz3   fxz2   fzx2    fx3    tot
    1  0.000  0.001  0.019  0.002  0.000  0.000  0.000  0.000  0.000  0.000  0.000  0.000  0.000  0.000  0.000  0.000  0.021
    2  0.000  0.002  0.003  0.001  0.000  0.000  0.000  0.000  0.000  0.000  0.000  0.000  0.000  0.000  0.000  0.000  0.006
    3  0.000  0.012  0.005  0.011  0.000  0.000  0.000  0.000  0.000  0.000  0.000  0.000  0.000  0.000  0.000  0.000  0.027
    4  0.000  0.001  0.002  0.003  0.000  0.000  0.000  0.000  0.000  0.000  0.000  0.000  0.000  0.000  0.000  0.000  0.006
    5  0.000  0.019  0.001  0.001  0.000  0.000  0.000  0.000  0.000  0.000  0.000  0.000  0.000  0.000  0.000  0.000  0.022
    6  0.000  0.016  0.028  0.016  0.000  0.000  0.000  0.000  0.000  0.000  0.000  0.000  0.000  0.000  0.000  0.000  0.060
    7  0.000  0.028  0.015  0.016  0.000  0.000  0.000  0.000  0.000  0.000  0.000  0.000  0.000  0.000  0.000  0.000  0.060
    8  0.000  0.003  0.001  0.002  0.000  0.000  0.000  0.000  0.000  0.000  0.000  0.000  0.000  0.000  0.000  0.000  0.006
    9  0.000  0.011  0.011  0.005  0.000  0.000  0.000  0.000  0.000  0.000  0.000  0.000  0.000  0.000  0.000  0.000  0.027
   10  0.000  0.005  0.010  0.011  0.000  0.000  0.000  0.000  0.000  0.000  0.000  0.000  0.000  0.000  0.000  0.000  0.027
   11  0.000  0.002  0.001  0.019  0.000  0.000  0.000  0.000  0.000  0.000  0.000  0.000  0.000  0.000  0.000  0.000  0.022
   12  0.000  0.016  0.015  0.029  0.000  0.000  0.000  0.000  0.000  0.000  0.000  0.000  0.000  0.000  0.000  0.000  0.060
   13  0.000  0.001  0.019  0.002  0.000  0.000  0.000  0.000  0.000  0.000  0.000  0.000  0.000  0.000  0.000  0.000  0.021
   14  0.000  0.002  0.003  0.001  0.000  0.000  0.000  0.000  0.000  0.000  0.000  0.000  0.000  0.000  0.000  0.000  0.006
   15  0.000  0.012  0.005  0.011  0.000  0.000  0.000  0.000  0.000  0.000  0.000  0.000  0.000  0.000  0.000  0.000  0.027
   16  0.000  0.001  0.002  0.003  0.000  0.000  0.000  0.000  0.000  0.000  0.000  0.000  0.000  0.000  0.000  0.000  0.006
   17  0.000  0.016  0.015  0.029  0.000  0.000  0.000  0.000  0.000  0.000  0.000  0.000  0.000  0.000  0.000  0.000  0.060
   18  0.000  0.002  0.001  0.019  0.000  0.000  0.000  0.000  0.000  0.000  0.000  0.000  0.000  0.000  0.000  0.000  0.022
   19  0.000  0.005  0.010  0.011  0.000  0.000  0.000  0.000  0.000  0.000  0.000  0.000  0.000  0.000  0.000  0.000  0.027
   20  0.000  0.011  0.011  0.005  0.000  0.000  0.000  0.000  0.000  0.000  0.000  0.000  0.000  0.000  0.000  0.000  0.027
   21  0.000  0.003  0.001  0.002  0.000  0.000  0.000  0.000  0.000  0.000  0.000  0.000  0.000  0.000  0.000  0.000  0.006
   22  0.000  0.028  0.015  0.016  0.000  0.000  0.000  0.000  0.000  0.000  0.000  0.000  0.000  0.000  0.000  0.000  0.060
   23  0.000  0.016  0.028  0.016  0.000  0.000  0.000  0.000  0.000  0.000  0.000  0.000  0.000  0.000  0.000  0.000  0.060
   24  0.000  0.019  0.001  0.001  0.000  0.000  0.000  0.000  0.000  0.000  0.000  0.000  0.000  0.000  0.000  0.000  0.022
   25  0.000  0.000  0.001  0.001  0.000  0.000  0.000  0.000  0.000  0.000  0.001  0.000  0.001  0.000  0.000  0.001  0.005
   26  0.000  0.000  0.000  0.000  0.001  0.000  0.000  0.000  0.000  0.000  0.001  0.000  0.000  0.000  0.000  0.000  0.002
   27  0.000  0.001  0.000  0.001  0.000  0.000  0.000  0.000  0.000  0.000  0.001  0.001  0.000  0.000  0.000  0.000  0.005
   28  0.000  0.001  0.001  0.000  0.000  0.000  0.000  0.000  0.000  0.000  0.001  0.000  0.001  0.000  0.000  0.000  0.005
   29  0.000  0.000  0.000  0.000  0.000  0.000  0.000  0.001  0.000  0.000  0.001  0.000  0.000  0.000  0.000  0.000  0.002
   30  0.000  0.000  0.000  0.000  0.000  0.001  0.000  0.000  0.000  0.000  0.001  0.000  0.000  0.000  0.000  0.000  0.002
   31  0.000  0.000  0.001  0.001  0.000  0.000  0.000  0.000  0.000  0.000  0.001  0.000  0.001  0.000  0.000  0.001  0.005
   32  0.000  0.000  0.000  0.000  0.001  0.000  0.000  0.000  0.000  0.000  0.001  0.000  0.000  0.000  0.000  0.000  0.002
   33  0.000  0.001  0.000  0.001  0.000  0.000  0.000  0.000  0.000  0.000  0.001  0.001  0.000  0.000  0.000  0.000  0.005
   34  0.000  0.001  0.001  0.000  0.000  0.000  0.000  0.000  0.000  0.000  0.001  0.000  0.001  0.000  0.000  0.000  0.005
   35  0.000  0.000  0.000  0.000  0.000  0.000  0.000  0.001  0.000  0.000  0.001  0.000  0.000  0.000  0.000  0.000  0.002
   36  0.000  0.000  0.000  0.000  0.000  0.001  0.000  0.000  0.000  0.000  0.001  0.000  0.000  0.000  0.000  0.000  0.002
   37  0.000  0.001  0.000  0.000  0.000  0.000  0.000  0.000  0.000  0.000  0.000  0.000  0.000  0.000  0.000  0.000  0.003
   38  0.000  0.000  0.000  0.000  0.000  0.000  0.000  0.000  0.000  0.000  0.001  0.000  0.000  0.000  0.000  0.000  0.002
   39  0.000  0.000  0.001  0.000  0.000  0.000  0.000  0.000  0.000  0.001  0.000  0.000  0.000  0.001  0.000  0.000  0.003
   40  0.000  0.000  0.000  0.001  0.000  0.000  0.000  0.000  0.000  0.001  0.000  0.000  0.000  0.000  0.000  0.000  0.003
tot    0.000  0.236  0.230  0.236  0.002  0.002  0.000  0.002  0.000  0.003  0.010  0.002  0.005  0.002  0.001  0.003  0.738
```

In LAK, on a 4×4×4 mesh, the highest filled level is at 1.8312 eV. The settings and the last cycles are below, and then, as a sample of VASP's projections, those of the highest filled band at the first k-point. The atoms are 24 O, 16 Y, in that order.

```
ENCUT = 500
ISMEAR = 0
SIGMA = 0.03
METAGGA = LAK
LORBIT = 1
RWIGS = 0.85 1.45

       N       E                     dE             d eps       ncg     rms          rms(c)
DAV:   7    -0.721898754024E+01    0.43863E-03   -0.17890E-04  3072   0.499E-02    0.769E-02
DAV:   8    -0.721900610943E+01   -0.18569E-04   -0.13573E-04  2624   0.390E-02
   1 F= -.72190061E+01 E0= -.72190061E+01  d E =-.754126E-32

band   160 # energy    1.79774471 # occ.  2.00000000
ion      s     py     pz     px    dxy    dyz    dz2    dxz  x2-y2  fy3x2   fxyz   fyz2    fz3   fxz2   fzx2    fx3    tot
    1  0.000  0.000  0.029  0.005  0.000  0.000  0.000  0.000  0.000  0.000  0.000  0.000  0.000  0.000  0.000  0.000  0.033
    2  0.000  0.001  0.011  0.001  0.000  0.000  0.000  0.000  0.000  0.000  0.000  0.000  0.000  0.000  0.000  0.000  0.012
    3  0.000  0.004  0.013  0.002  0.000  0.000  0.000  0.000  0.000  0.000  0.000  0.000  0.000  0.000  0.000  0.000  0.019
    4  0.000  0.006  0.009  0.003  0.000  0.000  0.000  0.000  0.000  0.000  0.000  0.000  0.000  0.000  0.000  0.000  0.018
    5  0.000  0.012  0.004  0.000  0.000  0.000  0.000  0.000  0.000  0.000  0.000  0.000  0.000  0.000  0.000  0.000  0.016
    6  0.000  0.010  0.030  0.015  0.000  0.000  0.000  0.000  0.000  0.000  0.000  0.000  0.000  0.000  0.000  0.000  0.055
    7  0.000  0.026  0.019  0.008  0.000  0.000  0.000  0.000  0.000  0.000  0.000  0.000  0.000  0.000  0.000  0.000  0.053
    8  0.000  0.000  0.001  0.000  0.000  0.000  0.000  0.000  0.000  0.000  0.000  0.000  0.000  0.000  0.000  0.000  0.001
    9  0.000  0.011  0.015  0.005  0.000  0.000  0.000  0.000  0.000  0.000  0.000  0.000  0.000  0.000  0.000  0.000  0.031
   10  0.000  0.000  0.019  0.013  0.000  0.000  0.000  0.000  0.000  0.000  0.000  0.000  0.000  0.000  0.000  0.000  0.032
   11  0.000  0.001  0.006  0.012  0.000  0.000  0.000  0.000  0.000  0.000  0.000  0.000  0.000  0.000  0.000  0.000  0.018
   12  0.000  0.008  0.026  0.021  0.000  0.000  0.000  0.000  0.000  0.000  0.000  0.000  0.000  0.000  0.000  0.000  0.055
   13  0.000  0.000  0.029  0.005  0.000  0.000  0.000  0.000  0.000  0.000  0.000  0.000  0.000  0.000  0.000  0.000  0.033
   14  0.000  0.001  0.011  0.001  0.000  0.000  0.000  0.000  0.000  0.000  0.000  0.000  0.000  0.000  0.000  0.000  0.012
   15  0.000  0.004  0.013  0.002  0.000  0.000  0.000  0.000  0.000  0.000  0.000  0.000  0.000  0.000  0.000  0.000  0.019
   16  0.000  0.006  0.009  0.003  0.000  0.000  0.000  0.000  0.000  0.000  0.000  0.000  0.000  0.000  0.000  0.000  0.018
   17  0.000  0.008  0.026  0.021  0.000  0.000  0.000  0.000  0.000  0.000  0.000  0.000  0.000  0.000  0.000  0.000  0.055
   18  0.000  0.001  0.006  0.012  0.000  0.000  0.000  0.000  0.000  0.000  0.000  0.000  0.000  0.000  0.000  0.000  0.018
   19  0.000  0.000  0.019  0.013  0.000  0.000  0.000  0.000  0.000  0.000  0.000  0.000  0.000  0.000  0.000  0.000  0.032
   20  0.000  0.011  0.015  0.005  0.000  0.000  0.000  0.000  0.000  0.000  0.000  0.000  0.000  0.000  0.000  0.000  0.031
   21  0.000  0.000  0.001  0.000  0.000  0.000  0.000  0.000  0.000  0.000  0.000  0.000  0.000  0.000  0.000  0.000  0.001
   22  0.000  0.026  0.019  0.008  0.000  0.000  0.000  0.000  0.000  0.000  0.000  0.000  0.000  0.000  0.000  0.000  0.053
   23  0.000  0.010  0.030  0.015  0.000  0.000  0.000  0.000  0.000  0.000  0.000  0.000  0.000  0.000  0.000  0.000  0.055
   24  0.000  0.012  0.004  0.000  0.000  0.000  0.000  0.000  0.000  0.000  0.000  0.000  0.000  0.000  0.000  0.000  0.016
   25  0.000  0.000  0.001  0.000  0.000  0.000  0.000  0.000  0.000  0.000  0.000  0.000  0.001  0.000  0.000  0.001  0.005
   26  0.000  0.000  0.000  0.000  0.001  0.000  0.000  0.000  0.000  0.000  0.000  0.000  0.000  0.000  0.000  0.000  0.003
   27  0.000  0.000  0.000  0.001  0.000  0.000  0.000  0.000  0.000  0.000  0.001  0.000  0.000  0.000  0.000  0.000  0.004
   28  0.000  0.001  0.001  0.000  0.000  0.000  0.000  0.000  0.000  0.000  0.000  0.000  0.001  0.000  0.000  0.000  0.005
   29  0.000  0.000  0.000  0.000  0.000  0.000  0.000  0.000  0.000  0.000  0.001  0.000  0.000  0.000  0.000  0.000  0.003
   30  0.000  0.000  0.000  0.000  0.000  0.001  0.000  0.000  0.000  0.000  0.000  0.000  0.000  0.000  0.000  0.000  0.002
   31  0.000  0.000  0.001  0.000  0.000  0.000  0.000  0.000  0.000  0.000  0.000  0.000  0.001  0.000  0.000  0.001  0.005
   32  0.000  0.000  0.000  0.000  0.001  0.000  0.000  0.000  0.000  0.000  0.000  0.000  0.000  0.000  0.000  0.000  0.003
   33  0.000  0.000  0.000  0.001  0.000  0.000  0.000  0.000  0.000  0.000  0.001  0.000  0.000  0.000  0.000  0.000  0.004
   34  0.000  0.001  0.001  0.000  0.000  0.000  0.000  0.000  0.000  0.000  0.000  0.000  0.001  0.000  0.000  0.000  0.005
   35  0.000  0.000  0.000  0.000  0.000  0.000  0.000  0.000  0.000  0.000  0.001  0.000  0.000  0.000  0.000  0.000  0.003
   36  0.000  0.000  0.000  0.000  0.000  0.001  0.000  0.000  0.000  0.000  0.000  0.000  0.000  0.000  0.000  0.000  0.002
   37  0.000  0.001  0.000  0.001  0.000  0.000  0.000  0.000  0.000  0.000  0.000  0.000  0.001  0.000  0.000  0.000  0.003
   38  0.000  0.000  0.000  0.000  0.000  0.000  0.000  0.000  0.000  0.000  0.001  0.000  0.000  0.000  0.000  0.000  0.002
   39  0.000  0.000  0.001  0.000  0.000  0.000  0.000  0.000  0.000  0.000  0.000  0.000  0.000  0.000  0.000  0.000  0.003
   40  0.000  0.000  0.000  0.001  0.000  0.000  0.000  0.000  0.000  0.001  0.000  0.000  0.001  0.000  0.000  0.000  0.003
tot    0.000  0.158  0.369  0.174  0.002  0.003  0.000  0.001  0.000  0.003  0.010  0.001  0.008  0.001  0.001  0.003  0.736
```

The filled states of r²SCAN, per eV and atom, summed from VASP's projections with a Gaussian of standard deviation 0.15 eV, and the two spectra in barns per eV and atom, are below. Rows with next to no filled states are left out.

| Binding energy (eV) | O s | O p | Y s | Y p | Y d | Y f | At 1.5 keV | At 6 keV |
| --- | --- | --- | --- | --- | --- | --- | --- | --- |
| -0.4 | 0.000 | 0.002 | 0.000 | 0.000 | 0.000 | 0.000 | 5.39 | 0.0853 |
| -0.2 | 0.000 | 0.048 | 0.000 | 0.001 | 0.001 | 0.002 | 22.8 | 0.369 |
| 0.0 | 0.000 | 0.307 | 0.001 | 0.010 | 0.008 | 0.010 | 62 | 1.03 |
| 0.2 | 0.001 | 0.711 | 0.002 | 0.028 | 0.024 | 0.021 | 116 | 1.97 |
| 0.4 | 0.001 | 0.957 | 0.003 | 0.043 | 0.044 | 0.027 | 158 | 2.74 |
| 0.6 | 0.002 | 0.919 | 0.004 | 0.043 | 0.053 | 0.025 | 169 | 3 |
| 0.8 | 0.002 | 0.706 | 0.005 | 0.033 | 0.049 | 0.018 | 159 | 2.89 |
| 1.0 | 0.002 | 0.580 | 0.007 | 0.029 | 0.051 | 0.013 | 155 | 2.87 |
| 1.2 | 0.002 | 0.687 | 0.009 | 0.035 | 0.077 | 0.012 | 169 | 3.11 |
| 1.4 | 0.002 | 0.718 | 0.010 | 0.035 | 0.095 | 0.011 | 189 | 3.4 |
| 1.6 | 0.001 | 0.734 | 0.011 | 0.035 | 0.121 | 0.009 | 212 | 3.69 |
| 1.8 | 0.001 | 0.872 | 0.014 | 0.040 | 0.165 | 0.008 | 230 | 3.93 |
| 2.0 | 0.001 | 0.802 | 0.013 | 0.036 | 0.166 | 0.006 | 227 | 3.91 |
| 2.2 | 0.001 | 0.669 | 0.015 | 0.030 | 0.141 | 0.004 | 204 | 3.73 |
| 2.4 | 0.002 | 0.543 | 0.025 | 0.020 | 0.104 | 0.003 | 173 | 3.52 |
| 2.6 | 0.002 | 0.481 | 0.031 | 0.014 | 0.089 | 0.003 | 138 | 3.11 |
| 2.8 | 0.001 | 0.301 | 0.023 | 0.007 | 0.054 | 0.002 | 93.8 | 2.27 |
| 3.0 | 0.000 | 0.118 | 0.011 | 0.002 | 0.020 | 0.001 | 49.4 | 1.26 |
| 3.2 | 0.000 | 0.029 | 0.003 | 0.000 | 0.005 | 0.000 | 19.2 | 0.509 |
| 3.4 | 0.000 | 0.003 | 0.000 | 0.000 | 0.000 | 0.000 | 5.3 | 0.145 |
| 14.6 | 0.001 | 0.000 | 0.000 | 0.000 | 0.000 | 0.000 | 39.3 | 0.968 |
| 14.8 | 0.028 | 0.000 | 0.000 | 0.011 | 0.000 | 0.000 | 160 | 3.94 |
| 15.0 | 0.189 | 0.000 | 0.000 | 0.072 | 0.002 | 0.002 | 406 | 9.96 |
| 15.2 | 0.434 | 0.000 | 0.002 | 0.158 | 0.006 | 0.003 | 683 | 16.7 |
| 15.4 | 0.523 | 0.000 | 0.003 | 0.176 | 0.009 | 0.004 | 839 | 20.3 |
| 15.6 | 0.485 | 0.000 | 0.004 | 0.145 | 0.010 | 0.003 | 864 | 20.7 |
| 15.8 | 0.523 | 0.000 | 0.005 | 0.132 | 0.013 | 0.003 | 847 | 20 |
| 16.0 | 0.552 | 0.000 | 0.005 | 0.116 | 0.017 | 0.003 | 797 | 18.4 |
| 16.2 | 0.484 | 0.000 | 0.005 | 0.077 | 0.017 | 0.002 | 673 | 15.3 |
| 16.4 | 0.373 | 0.000 | 0.005 | 0.044 | 0.013 | 0.001 | 477 | 10.7 |
| 16.6 | 0.154 | 0.000 | 0.003 | 0.015 | 0.005 | 0.001 | 262 | 5.78 |
| 16.8 | 0.036 | 0.000 | 0.001 | 0.003 | 0.001 | 0.000 | 104 | 2.29 |
| 17.0 | 0.006 | 0.000 | 0.000 | 0.000 | 0.000 | 0.000 | 29.5 | 0.652 |
| 17.2 | 0.001 | 0.000 | 0.000 | 0.000 | 0.000 | 0.000 | 6.12 | 0.136 |
| 19.4 | 0.000 | 0.000 | 0.000 | 0.034 | 0.000 | 0.000 | 588 | 18.7 |
| 19.6 | 0.002 | 0.003 | 0.000 | 0.553 | 0.000 | 0.000 | 1830 | 58.4 |
| 19.8 | 0.007 | 0.013 | 0.000 | 2.162 | 0.000 | 0.000 | 3390 | 108 |
| 20.0 | 0.018 | 0.017 | 0.000 | 2.489 | 0.000 | 0.000 | 3880 | 123 |
| 20.2 | 0.040 | 0.008 | 0.000 | 1.312 | 0.001 | 0.000 | 3110 | 98.5 |
| 20.4 | 0.074 | 0.004 | 0.001 | 0.867 | 0.001 | 0.000 | 2260 | 70.9 |
| 20.6 | 0.101 | 0.003 | 0.001 | 0.828 | 0.001 | 0.000 | 1910 | 59.5 |
| 20.8 | 0.133 | 0.003 | 0.001 | 0.870 | 0.001 | 0.000 | 1810 | 55.9 |
| 21.0 | 0.146 | 0.002 | 0.001 | 0.833 | 0.001 | 0.000 | 1530 | 47.2 |
| 21.2 | 0.076 | 0.001 | 0.000 | 0.406 | 0.000 | 0.000 | 959 | 29.5 |
| 21.4 | 0.012 | 0.000 | 0.000 | 0.062 | 0.000 | 0.000 | 396 | 12.2 |
| 21.6 | 0.000 | 0.000 | 0.000 | 0.002 | 0.000 | 0.000 | 100 | 3.08 |

The peaks at 1.5 keV are below. A peak's place in LAK is the energy that has the same share of the electrons above it.

| Phase | Binding energy (eV) | In LAK (eV) | Height (b/eV per atom) | Made of |
| --- | --- | --- | --- | --- |
| Y2O3 | 0.6 ± <0.1 | 0.6 | 169 | O p 40%, Y p 40%, Y d 16% |
| Y2O3 | 1.9 ± <0.1 | 1.9 | 232 | Y d 38%, O p 28%, Y p 27% |
| Y2O3 | 15.6 ± 0.5 | 16.1 | 864 | O s 64%, Y p 35% |
| Y2O3 | 20.0 ± 0.2 | 20.2 | 3880 | Y p 99% |

### N2, a competing phase

In r²SCAN, on a 5×5×5 mesh, the highest filled level is at -6.0454 eV. The settings and the last cycles are below, and then, as a sample of VASP's projections, those of the highest filled band at the first k-point. The atoms are 8 N, in that order.

```
ENCUT = 500
ISMEAR = 0
SIGMA = 0.03
METAGGA = R2SCAN
LORBIT = 1
RWIGS = 0.85

       N       E                     dE             d eps       ncg     rms          rms(c)
DAV:   4    -0.736230534383E+02   -0.28872E-05   -0.28913E-04  1040   0.146E-01    0.339E-02
DAV:   5    -0.736230518614E+02    0.15769E-05   -0.20701E-05   760   0.375E-02
   1 F= -.73623052E+02 E0= -.73623052E+02  d E =-.263654E-27

band    20 # energy   -6.07698108 # occ.  2.00000000
ion      s     py     pz     px    dxy    dyz    dz2    dxz  x2-y2    tot
    1  0.010  0.029  0.028  0.027  0.000  0.001  0.000  0.001  0.000  0.096
    2  0.010  0.029  0.028  0.027  0.000  0.001  0.000  0.001  0.000  0.096
    3  0.010  0.029  0.028  0.027  0.000  0.001  0.000  0.001  0.000  0.096
    4  0.010  0.029  0.028  0.027  0.000  0.001  0.000  0.001  0.000  0.096
    5  0.010  0.029  0.028  0.027  0.000  0.001  0.000  0.001  0.000  0.096
    6  0.010  0.029  0.028  0.027  0.000  0.001  0.000  0.001  0.000  0.096
    7  0.010  0.029  0.028  0.027  0.000  0.001  0.000  0.001  0.000  0.096
    8  0.010  0.029  0.028  0.027  0.000  0.001  0.000  0.001  0.000  0.096
tot    0.078  0.235  0.227  0.216  0.004  0.005  0.000  0.004  0.000  0.769
```

In LAK, on a 5×5×5 mesh, the highest filled level is at -6.1329 eV. The settings and the last cycles are below, and then, as a sample of VASP's projections, those of the highest filled band at the first k-point. The atoms are 8 N, in that order.

```
ENCUT = 500
ISMEAR = 0
SIGMA = 0.03
METAGGA = LAK
LORBIT = 1
RWIGS = 0.85

       N       E                     dE             d eps       ncg     rms          rms(c)
DAV:   8    -0.671875253772E+02    0.17980E-04   -0.82591E-07   520   0.144E-02    0.584E-04
DAV:   9    -0.671875262181E+02   -0.84084E-06   -0.21433E-07   488   0.542E-03
   1 F= -.67187526E+02 E0= -.67187526E+02  d E =-.596194E-14

band    20 # energy   -6.16740941 # occ.  2.00000000
ion      s     py     pz     px    dxy    dyz    dz2    dxz  x2-y2    tot
    1  0.010  0.027  0.029  0.028  0.001  0.000  0.000  0.001  0.000  0.096
    2  0.010  0.027  0.029  0.028  0.001  0.000  0.000  0.001  0.000  0.096
    3  0.010  0.027  0.029  0.028  0.001  0.000  0.000  0.001  0.000  0.096
    4  0.010  0.027  0.029  0.028  0.001  0.000  0.000  0.001  0.000  0.096
    5  0.010  0.027  0.029  0.028  0.001  0.000  0.000  0.001  0.000  0.096
    6  0.010  0.027  0.029  0.028  0.001  0.000  0.000  0.001  0.000  0.096
    7  0.010  0.027  0.029  0.028  0.001  0.000  0.000  0.001  0.000  0.096
    8  0.010  0.027  0.029  0.028  0.001  0.000  0.000  0.001  0.000  0.096
tot    0.076  0.217  0.235  0.228  0.004  0.004  0.000  0.005  0.000  0.769
```

The filled states of r²SCAN, per eV and atom, summed from VASP's projections with a Gaussian of standard deviation 0.15 eV, and the two spectra in barns per eV and atom, are below. Rows with next to no filled states are left out.

| Binding energy (eV) | N s | N p | N d | At 1.5 keV | At 6 keV |
| --- | --- | --- | --- | --- | --- |
| -0.4 | 0.001 | 0.010 | 0.000 | 15.9 | 0.212 |
| -0.2 | 0.025 | 0.231 | 0.005 | 51.9 | 0.689 |
| 0.0 | 0.113 | 1.060 | 0.021 | 97.1 | 1.28 |
| 0.2 | 0.127 | 1.257 | 0.027 | 107 | 1.41 |
| 0.4 | 0.054 | 0.584 | 0.013 | 73.7 | 0.958 |
| 0.6 | 0.014 | 0.183 | 0.005 | 34.7 | 0.436 |
| 0.8 | 0.004 | 0.067 | 0.002 | 18.2 | 0.179 |
| 1.0 | 0.002 | 0.260 | 0.010 | 27.4 | 0.171 |
| 1.2 | 0.005 | 1.311 | 0.052 | 53.7 | 0.313 |
| 1.4 | 0.013 | 1.963 | 0.076 | 76.1 | 0.469 |
| 1.6 | 0.023 | 1.826 | 0.069 | 76 | 0.504 |
| 1.8 | 0.016 | 1.083 | 0.040 | 52.7 | 0.367 |
| 2.0 | 0.003 | 0.199 | 0.007 | 23.7 | 0.169 |
| 2.2 | 0.000 | 0.008 | 0.000 | 6.5 | 0.0462 |
| 3.2 | 0.000 | 0.000 | 0.000 | 29.5 | 0.519 |
| 3.4 | 0.029 | 0.009 | 0.000 | 144 | 2.54 |
| 3.6 | 0.408 | 0.135 | 0.004 | 393 | 6.91 |
| 3.8 | 1.236 | 0.412 | 0.011 | 589 | 10.4 |
| 4.0 | 0.737 | 0.247 | 0.006 | 487 | 8.56 |
| 4.2 | 0.081 | 0.027 | 0.001 | 220 | 3.88 |
| 4.4 | 0.002 | 0.001 | 0.000 | 54.5 | 0.959 |
| 18.6 | 0.002 | 0.001 | 0.000 | 87.4 | 1.53 |
| 18.8 | 0.129 | 0.053 | 0.006 | 350 | 6.14 |
| 19.0 | 1.187 | 0.488 | 0.057 | 759 | 13.3 |
| 19.2 | 1.878 | 0.772 | 0.091 | 891 | 15.6 |
| 19.4 | 0.514 | 0.211 | 0.025 | 567 | 9.94 |
| 19.6 | 0.025 | 0.010 | 0.001 | 195 | 3.42 |

The peaks at 1.5 keV are below. A peak's place in LAK is the energy that has the same share of the electrons above it.

| Phase | Binding energy (eV) | In LAK (eV) | Height (b/eV per atom) | Made of |
| --- | --- | --- | --- | --- |
| N2 | 0.1 ± <0.1 | 0.1 | 109 | N s 65%, N p 35% |
| N2 | 1.5 ± <0.1 | 1.5 | 79.4 | N p 85%, N s 15% |
| N2 | 3.8 ± 0.2 | 4.0 | 589 | N s 98% |
| N2 | 19.2 ± 0.4 | 19.6 | 891 | N s 98% |

### C, a competing phase

In r²SCAN, on a 17×17×6 mesh, the Fermi level is at 6.6701 eV. The settings and the last cycles are below, and then, as a sample of VASP's projections, those of the highest filled band at the first k-point. The atoms are 4 C, in that order.

```
ENCUT = 500
ISMEAR = 0
SIGMA = 0.1
METAGGA = R2SCAN
LORBIT = 1
RWIGS = 0.85

       N       E                     dE             d eps       ncg     rms          rms(c)
DAV:   4    -0.398460143160E+02   -0.70500E-05   -0.11483E-04  5710   0.994E-02    0.160E-02
DAV:   5    -0.398460158668E+02   -0.15507E-05   -0.17676E-06  4444   0.168E-02
   1 F= -.39846016E+02 E0= -.39846016E+02  d E =-.124949E-09

band     8 # energy    3.42925596 # occ.  2.00000000
ion      s     py     pz     px    dxy    dyz    dz2    dxz  x2-y2    tot
    1  0.000  0.157  0.000  0.052  0.004  0.000  0.000  0.000  0.011  0.224
    2  0.000  0.157  0.000  0.052  0.004  0.000  0.000  0.000  0.011  0.224
    3  0.000  0.157  0.000  0.052  0.004  0.000  0.000  0.000  0.011  0.224
    4  0.000  0.157  0.000  0.052  0.004  0.000  0.000  0.000  0.011  0.224
tot    0.000  0.629  0.000  0.210  0.014  0.000  0.000  0.000  0.043  0.896
```

In LAK, on a 17×17×6 mesh, the Fermi level is at 6.8450 eV. The settings and the last cycles are below, and then, as a sample of VASP's projections, those of the highest filled band at the first k-point. The atoms are 4 C, in that order.

```
ENCUT = 500
ISMEAR = 0
SIGMA = 0.1
METAGGA = LAK
LORBIT = 1
RWIGS = 0.85

       N       E                     dE             d eps       ncg     rms          rms(c)
DAV:   4    -0.379053397898E+02    0.41854E-05   -0.28476E-04  5647   0.165E-01    0.243E-02
DAV:   5    -0.379053418204E+02   -0.20306E-05   -0.23251E-05  5413   0.561E-02
   1 F= -.37905342E+02 E0= -.37905342E+02  d E =-.823528E-10

band     8 # energy    3.41828687 # occ.  2.00000000
ion      s     py     pz     px    dxy    dyz    dz2    dxz  x2-y2    tot
    1  0.000  0.052  0.000  0.157  0.011  0.000  0.000  0.000  0.004  0.223
    2  0.000  0.052  0.000  0.157  0.011  0.000  0.000  0.000  0.004  0.223
    3  0.000  0.052  0.000  0.157  0.011  0.000  0.000  0.000  0.004  0.223
    4  0.000  0.052  0.000  0.157  0.011  0.000  0.000  0.000  0.004  0.223
tot    0.000  0.209  0.000  0.626  0.043  0.000  0.000  0.000  0.014  0.893
```

The filled states of r²SCAN, per eV and atom, summed from VASP's projections with a Gaussian of standard deviation 0.15 eV, and the two spectra in barns per eV and atom, are below. Rows with next to no filled states are left out.

| Binding energy (eV) | C s | C p | C d | At 1.5 keV | At 6 keV |
| --- | --- | --- | --- | --- | --- |
| 0.2 | 0.000 | 0.004 | 0.000 | 0.119 | 0.000482 |
| 0.4 | 0.000 | 0.014 | 0.001 | 0.225 | 0.000923 |
| 0.6 | 0.000 | 0.016 | 0.001 | 0.322 | 0.00134 |
| 0.8 | 0.000 | 0.021 | 0.001 | 0.429 | 0.00178 |
| 1.0 | 0.000 | 0.032 | 0.002 | 0.537 | 0.00223 |
| 1.2 | 0.000 | 0.032 | 0.001 | 0.604 | 0.00253 |
| 1.4 | 0.000 | 0.028 | 0.001 | 0.715 | 0.00299 |
| 1.6 | 0.000 | 0.048 | 0.002 | 0.981 | 0.0041 |
| 1.8 | 0.000 | 0.075 | 0.003 | 1.3 | 0.00545 |
| 2.0 | 0.000 | 0.082 | 0.003 | 1.5 | 0.00633 |
| 2.2 | 0.000 | 0.078 | 0.003 | 1.62 | 0.00689 |
| 2.4 | 0.000 | 0.091 | 0.003 | 1.79 | 0.00766 |
| 2.6 | 0.000 | 0.106 | 0.004 | 1.99 | 0.00856 |
| 2.8 | 0.000 | 0.115 | 0.004 | 2.1 | 0.00904 |
| 3.0 | 0.000 | 0.103 | 0.004 | 2.13 | 0.00935 |
| 3.2 | 0.000 | 0.102 | 0.005 | 2.36 | 0.0111 |
| 3.4 | 0.000 | 0.143 | 0.007 | 2.93 | 0.0151 |
| 3.6 | 0.001 | 0.173 | 0.009 | 3.44 | 0.0188 |
| 3.8 | 0.001 | 0.173 | 0.009 | 3.62 | 0.0207 |
| 4.0 | 0.001 | 0.149 | 0.007 | 3.85 | 0.0253 |
| 4.2 | 0.003 | 0.147 | 0.007 | 4.55 | 0.0345 |
| 4.4 | 0.004 | 0.216 | 0.011 | 5.23 | 0.0418 |
| 4.6 | 0.004 | 0.204 | 0.010 | 4.96 | 0.0396 |
| 4.8 | 0.002 | 0.101 | 0.004 | 4.34 | 0.0343 |
| 5.0 | 0.002 | 0.148 | 0.006 | 5.31 | 0.0452 |
| 5.2 | 0.008 | 0.281 | 0.012 | 7.39 | 0.0706 |
| 5.4 | 0.011 | 0.212 | 0.010 | 7.83 | 0.0793 |
| 5.6 | 0.004 | 0.128 | 0.004 | 6.92 | 0.0687 |
| 5.8 | 0.005 | 0.222 | 0.007 | 7.19 | 0.0694 |
| 6.0 | 0.009 | 0.236 | 0.008 | 8.4 | 0.0831 |
| 6.2 | 0.009 | 0.242 | 0.008 | 9.47 | 0.0972 |
| 6.4 | 0.011 | 0.250 | 0.007 | 10.9 | 0.117 |
| 6.6 | 0.014 | 0.260 | 0.007 | 13.2 | 0.146 |
| 6.8 | 0.023 | 0.397 | 0.011 | 14.5 | 0.16 |
| 7.0 | 0.012 | 0.316 | 0.007 | 12.9 | 0.139 |
| 7.2 | 0.008 | 0.236 | 0.005 | 11.6 | 0.129 |
| 7.4 | 0.016 | 0.186 | 0.005 | 13.9 | 0.174 |
| 7.6 | 0.034 | 0.221 | 0.007 | 17.4 | 0.23 |
| 7.8 | 0.030 | 0.253 | 0.006 | 17 | 0.226 |
| 8.0 | 0.014 | 0.185 | 0.004 | 13.8 | 0.181 |
| 8.2 | 0.016 | 0.106 | 0.003 | 13 | 0.177 |
| 8.4 | 0.029 | 0.131 | 0.004 | 15 | 0.211 |
| 8.6 | 0.027 | 0.149 | 0.004 | 16.7 | 0.236 |
| 8.8 | 0.026 | 0.155 | 0.003 | 18 | 0.255 |
| 9.0 | 0.033 | 0.168 | 0.004 | 19.4 | 0.281 |
| 9.2 | 0.043 | 0.128 | 0.005 | 18 | 0.265 |
| 9.4 | 0.016 | 0.041 | 0.002 | 13.4 | 0.199 |
| 9.6 | 0.008 | 0.049 | 0.001 | 13.6 | 0.201 |
| 9.8 | 0.039 | 0.137 | 0.003 | 21.1 | 0.314 |
| 10.0 | 0.068 | 0.184 | 0.005 | 25 | 0.375 |
| 10.2 | 0.028 | 0.085 | 0.002 | 19.2 | 0.288 |
| 10.4 | 0.007 | 0.023 | 0.001 | 14.7 | 0.221 |
| 10.6 | 0.035 | 0.083 | 0.002 | 19.2 | 0.291 |
| 10.8 | 0.063 | 0.130 | 0.004 | 23.7 | 0.361 |
| 11.0 | 0.031 | 0.080 | 0.002 | 21.4 | 0.327 |
| 11.2 | 0.026 | 0.046 | 0.001 | 19.6 | 0.303 |
| 11.4 | 0.047 | 0.062 | 0.002 | 22.2 | 0.345 |
| 11.6 | 0.046 | 0.061 | 0.002 | 24.5 | 0.384 |
| 11.8 | 0.048 | 0.053 | 0.002 | 25.4 | 0.398 |
| 12.0 | 0.048 | 0.051 | 0.002 | 25.9 | 0.406 |
| 12.2 | 0.048 | 0.057 | 0.002 | 26.9 | 0.422 |
| 12.4 | 0.053 | 0.059 | 0.002 | 29 | 0.455 |
| 12.6 | 0.062 | 0.060 | 0.002 | 31.5 | 0.495 |
| 12.8 | 0.058 | 0.060 | 0.002 | 34.6 | 0.544 |
| 13.0 | 0.079 | 0.082 | 0.002 | 37.9 | 0.597 |
| 13.2 | 0.079 | 0.076 | 0.002 | 37.2 | 0.586 |
| 13.4 | 0.050 | 0.051 | 0.001 | 33.4 | 0.525 |
| 13.6 | 0.063 | 0.075 | 0.001 | 31.6 | 0.496 |
| 13.8 | 0.061 | 0.061 | 0.001 | 29.1 | 0.457 |
| 14.0 | 0.046 | 0.042 | 0.001 | 22.1 | 0.348 |
| 14.2 | 0.015 | 0.016 | 0.000 | 15.3 | 0.242 |
| 14.4 | 0.013 | 0.006 | 0.000 | 18.2 | 0.29 |
| 14.6 | 0.070 | 0.028 | 0.002 | 30.4 | 0.487 |
| 14.8 | 0.100 | 0.038 | 0.003 | 37 | 0.592 |
| 15.0 | 0.043 | 0.015 | 0.001 | 34.9 | 0.559 |
| 15.2 | 0.060 | 0.017 | 0.002 | 39.6 | 0.635 |
| 15.4 | 0.113 | 0.035 | 0.003 | 52.9 | 0.848 |
| 15.6 | 0.138 | 0.046 | 0.003 | 60.2 | 0.965 |
| 15.8 | 0.111 | 0.039 | 0.003 | 54.4 | 0.871 |
| 16.0 | 0.072 | 0.024 | 0.002 | 43.1 | 0.691 |
| 16.2 | 0.060 | 0.019 | 0.001 | 37.9 | 0.607 |
| 16.4 | 0.072 | 0.022 | 0.001 | 42.5 | 0.681 |
| 16.6 | 0.115 | 0.035 | 0.002 | 49.8 | 0.799 |
| 16.8 | 0.108 | 0.032 | 0.002 | 48.4 | 0.776 |
| 17.0 | 0.061 | 0.017 | 0.001 | 40.4 | 0.648 |
| 17.2 | 0.064 | 0.016 | 0.001 | 38 | 0.61 |
| 17.4 | 0.081 | 0.020 | 0.001 | 43.6 | 0.7 |
| 17.6 | 0.112 | 0.026 | 0.002 | 48.4 | 0.778 |
| 17.8 | 0.093 | 0.021 | 0.001 | 45.2 | 0.726 |
| 18.0 | 0.057 | 0.012 | 0.001 | 40 | 0.644 |
| 18.2 | 0.079 | 0.014 | 0.001 | 42.4 | 0.682 |
| 18.4 | 0.106 | 0.018 | 0.002 | 47.1 | 0.757 |
| 18.6 | 0.094 | 0.015 | 0.001 | 45.8 | 0.737 |
| 18.8 | 0.066 | 0.010 | 0.001 | 42.7 | 0.688 |
| 19.0 | 0.088 | 0.011 | 0.001 | 44.5 | 0.717 |
| 19.2 | 0.103 | 0.012 | 0.001 | 46.6 | 0.752 |
| 19.4 | 0.080 | 0.008 | 0.001 | 45.4 | 0.733 |
| 19.6 | 0.085 | 0.007 | 0.001 | 45.3 | 0.731 |
| 19.8 | 0.097 | 0.007 | 0.001 | 46.5 | 0.75 |
| 20.0 | 0.087 | 0.005 | 0.001 | 46.5 | 0.751 |
| 20.2 | 0.091 | 0.004 | 0.001 | 46.3 | 0.748 |
| 20.4 | 0.092 | 0.003 | 0.001 | 44.9 | 0.726 |
| 20.6 | 0.084 | 0.002 | 0.001 | 39.2 | 0.634 |
| 20.8 | 0.059 | 0.001 | 0.001 | 28 | 0.453 |
| 21.0 | 0.022 | 0.000 | 0.000 | 14.8 | 0.239 |
| 21.2 | 0.003 | 0.000 | 0.000 | 5.32 | 0.086 |

The peaks at 1.5 keV are below. A peak's place in LAK is the energy that has the same share of the electrons above it.

| Phase | Binding energy (eV) | In LAK (eV) | Height (b/eV per atom) | Made of |
| --- | --- | --- | --- | --- |
| C | 4.5 ± 0.2 | 4.7 | 5.23 | C p 67%, C s 33% |
| C | 5.3 ± 0.2 | 5.5 | 7.91 | C p 51%, C s 49% |
| C | 6.8 ± 0.2 | 7.0 | 14.5 | C s 58%, C p 42% |
| C | 7.7 ± 0.2 | 7.9 | 17.8 | C s 77%, C p 23% |
| C | 9.0 ± 0.2 | 9.2 | 19.4 | C s 86%, C p 14% |
| C | 10.0 ± 0.2 | 10.2 | 25 | C s 90% |
| C | 10.8 ± 0.3 | 11.1 | 23.7 | C s 92% |
| C | 13.1 ± 0.3 | 13.4 | 38.3 | C s 96% |
| C | 14.8 ± 0.4 | 15.2 | 37 | C s 99% |
| C | 15.6 ± 0.4 | 16.0 | 60.2 | C s 99% |
| C | 16.7 ± 0.3 | 17.0 | 50.5 | C s 99% |
| C | 17.6 ± 0.3 | 17.9 | 48.4 | C s 99% |
| C | 18.5 ± 0.3 | 18.8 | 47.2 | C s 99% |
| C | 19.2 ± 0.4 | 19.6 | 46.6 | C s 100% |
| C | 19.9 ± 0.4 | 20.3 | 46.6 | C s 100% |

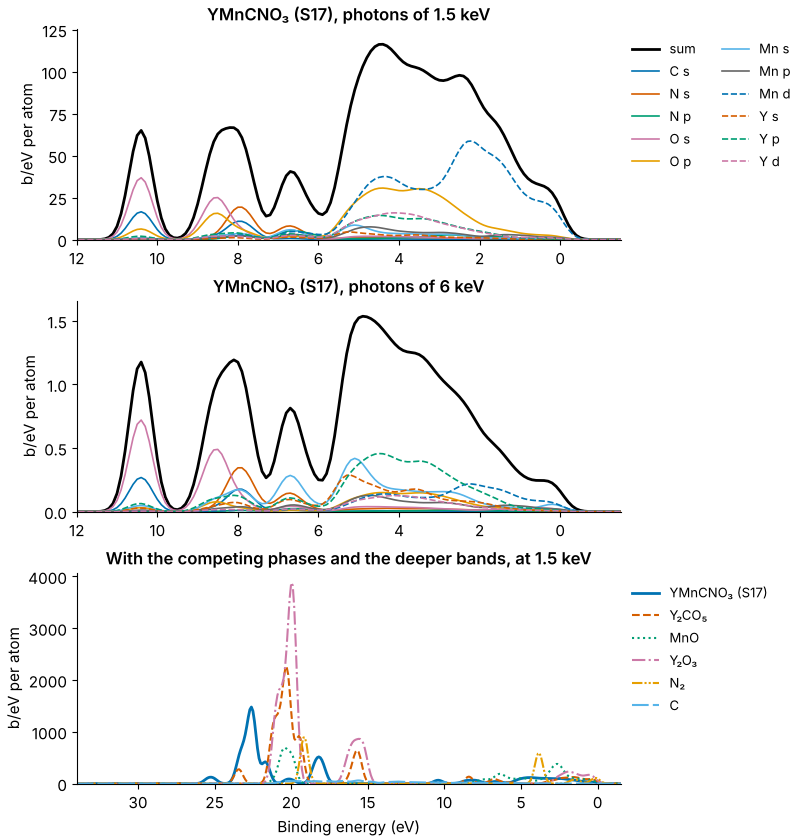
The valence photoemission of YMnCNO3 (S17) in r²SCAN+U (with no U in MnO) without spin–orbit coupling, by orbital at two photon energies, and beside its competing phases. Each crystal's energies are counted from its own valence top, or Fermi level if it has no gap, and lines are drawn 0.6 eV wide. The first two panels are scaled to the upper band, so a deeper peak may run off them.

### Wall times

Each is the whole time from the start to the converged result. Like runs can differ several times over from one machine to another.

```
VASP, r²SCAN+U, valence states, YMnCNO3 (S17), 28 atoms, 500 eV, 8×4×2 k-points: 22.9 min on 16 virtual CPU cores (AMD EPYC)
VASP, LAK+U, valence states, YMnCNO3 (S17), 28 atoms, 500 eV, 8×4×2 k-points: 27.4 min on 16 virtual CPU cores (Intel(R) Xeon(R) Processor)
VASP, r²SCAN, valence states, Y2CO5, 48 atoms, 500 eV, 5×5×2 k-points: 16.6 min on 16 virtual CPU cores (AMD EPYC)
VASP, LAK, valence states, Y2CO5, 48 atoms, 500 eV, 5×5×2 k-points: 17.6 min on 16 virtual CPU cores (Intel(R) Xeon(R) Processor)
VASP, r²SCAN, valence states, MnO, 2 atoms, 500 eV, 14×14×14 k-points: 0.63 min on 16 virtual CPU cores (AMD EPYC)
VASP, LAK, valence states, MnO, 2 atoms, 500 eV, 14×14×14 k-points: 1.3 min on 16 virtual CPU cores (Intel(R) Xeon(R) Processor)
VASP, r²SCAN, valence states, Y2O3, 40 atoms, 500 eV, 4×4×4 k-points: 6.7 min on 16 virtual CPU cores (Intel(R) Xeon(R) Processor @ 2.80GHz)
VASP, LAK, valence states, Y2O3, 40 atoms, 500 eV, 4×4×4 k-points: 5.7 min on 16 virtual CPU cores (AMD EPYC)
VASP, r²SCAN, valence states, N2, 8 atoms, 500 eV, 5×5×5 k-points: 0.27 min on 16 virtual CPU cores (AMD EPYC)
VASP, LAK, valence states, N2, 8 atoms, 500 eV, 5×5×5 k-points: 0.35 min on 16 virtual CPU cores (AMD EPYC)
VASP, r²SCAN, valence states, C, 4 atoms, 500 eV, 17×17×6 k-points: 0.30 min on 16 virtual CPU cores (AMD EPYC)
VASP, LAK, valence states, C, 4 atoms, 500 eV, 17×17×6 k-points: 0.22 min on 16 virtual CPU cores (AMD EPYC)
```

## Surface energies, cleavage and equilibrium shape of YMnCNO₃, polymorph S17

### Set-up

The slabs are cut from polymorph S17, as DFT relaxed it. Some spins start up and the others down, as in the crystal's lowest order. No other order or filling of the orbitals was tried in the slabs. U is 1.8 eV on Mn, as calculated for this crystal. The crystal's cell and atoms were relaxed without U, and are kept. Miller indices refer to the conventional P1 cell with a = 3.582, b = 6.882 and c = 14.588 Å, α = 77.6°, β = 88.3° and γ = 75.4°.

A face's energy γ is what it costs to make a unit of its area, found from a slab with two faces: γ = (E_slab − N e_crystal)/2A, where the slab has N atoms and A is the area of one side. It sets which faces a crystal shows, where it cleaves, and how much small particles or thin films pay for their surface.

The many faces and cuts are ranked first in PET-OMat, an open machine-learned potential trained on PBE and PBE+U, with the D3 dispersion correction added. D3 alone treats Mn as Cu. The faces tried are the lattice's densest planes and those whose planes of atoms lie furthest apart. Each is cut between every two planes of atoms, through a plane whose atoms can be shared between the two sides, and along the path that breaks the weakest bonds, which needn't be flat. Every slab has the crystal's own composition. The lowest cuts are relaxed with their middle held, first in their own symmetry and then after a random shake of 0.1 Å.

### The ranking in PET-OMat

| Face | Spacing of lattice planes (Å) | Widest empty space between planes of atoms (Å) | Faces of its kind, with their opposites |
| --- | --- | --- | --- |
| (001) | 14.24 | 1.14 | 2 |
| (010) | 6.50 | 0.83 | 2 |
| (011) | 6.46 | 0.69 | 2 |
| (0 1 −1) | 5.49 | 0.76 | 2 |
| (012) | 5.42 | 0.66 | 2 |
| (0 1 −2) | 4.36 | 0.47 | 2 |
| (013) | 4.30 | 0.46 | 2 |
| (0 1 −3) | 3.49 | 0.46 | 2 |
| (100) | 3.47 | 0.39 | 2 |
| (014) | 3.45 | 0.42 | 2 |
| (113) | 2.91 | 0.80 | 2 |

For the cuts that were relaxed the program returned the following, with energies in J/m². Each relaxation has at most 90 steps, and a shake is kept only if it gains over 0.02 J/m² and 4%. A result is rejected if an atom moves over 3 Å, atoms come too close, the slab swells by 2.4 Å or its surface energy falls below −0.03 J/m², which may also drop a real reconstruction. Broken bonds are counted for one surface cell, whose area is given. A bond's cutoff is put in the widest gap among that pair's distances in the crystal, between 1.15 and 1.4 times the shortest, which gives 1.55 Å for C–N, 2.59 Å for Mn–N, 3.13 Å for Y–N, 1.61 Å for C–O, 2.60 Å for Mn–O and 2.80 Å for Y–O.

| Face | Atoms | Area (Å²) | Like sides | Broken bonds | Largest move (Å) | As cut | Relaxed | Shaken |
| --- | --- | --- | --- | --- | --- | --- | --- | --- |
| (0 1 −1) | 56 | 61.9 | no | 2 Y–O, 3 Mn–O, 1 Mn–N, 2 Y–N | 0.90 | 1.012 | 0.724 | 0.724 |
| (010) | 56 | 52.2 | no | 2 Y–N, 2 Mn–N, 2 Mn–O, 1 Y–O | 1.53 | 1.339 | 0.758 | 0.758 |
| (0 1 −1) | 56 | 61.9 | no | 3 Mn–O, 5 Y–O, 1 Mn–N | 0.90 | 1.136 | 0.810 | 0.810 |
| (0 1 −1) | 112 | 123.8 | no | 7 Y–O, 5 Mn–O, 2 Mn–N, 4 Y–N | 0.96 | 1.329 | 0.835 | 0.835 |
| (012) | 56 | 62.7 | no | 1 Mn–O, 4 Y–O, 3 Mn–N | 1.19 | 1.246 | 0.865 | 0.865 |
| (010) | 112 | 104.5 | no | 9 Mn–O, 1 C–O, 4 Y–O | 2.24 | 1.511 | 0.872 | rejected |
| (011) | 56 | 52.6 | no | 3 Y–O, 2 Mn–O, 2 Mn–N | 0.96 | 1.360 | 0.900 | 0.900 |
| (113) | 112 | 116.8 | no | 8 Y–O, 2 Mn–O, 2 Mn–N, 3 Y–N | 0.64 | 1.140 | 0.908 | 0.908 |
| (0 1 −1) | 112 | 123.8 | no | 1 C–O, 10 Y–O, 6 Mn–O, 2 Mn–N | 2.14 | 1.338 | 0.937 | 0.937 |
| (010) | 56 | 52.2 | no | 8 Y–O, 2 Y–N | 0.95 | 1.734 | 0.959 | 0.959 |
| (010) | 112 | 104.5 | no | 6 Mn–O, 7 Mn–N, 2 Y–O | 1.76 | 1.510 | 0.970 | 0.970 |
| (011) | 112 | 105.1 | no | 5 Mn–O, 2 Mn–N, 8 Y–O, 4 Y–N | 1.43 | 1.763 | 0.976 | 0.976 |
| (100) | 84 | 98.0 | no | 7 Y–O, 4 Mn–O, 3 Y–N, 2 Mn–N | 2.45 | 1.412 | 0.998 | 0.998 |
| (012) | 112 | 125.5 | no | 1 C–N, 4 Mn–N, 2 Mn–O, 8 Y–O | 1.23 | 1.368 | 1.032 | 1.032 |
| (113) | 112 | 116.8 | no | 1 C–O, 8 Y–O, 2 Mn–O, 2 Mn–N, 3 Y–N | 1.08 | 1.426 | 1.038 | 1.038 |
| (011) | 112 | 105.1 | no | 5 Mn–O, 2 Mn–N, 8 Y–O, 4 Y–N | 1.66 | 1.882 | 1.046 | 1.046 |
| (012) | 112 | 125.5 | no | 1 C–N, 4 Mn–N, 2 Mn–O, 8 Y–O | 1.18 | 1.418 | 1.053 | 1.053 |
| (010) | 56 | 52.2 | no | 5 Mn–O, 2 Y–O | 1.37 | 1.484 | 1.056 | 1.056 |
| (100) | 84 | 98.0 | no | 7 Y–O, 4 Mn–O, 2 Mn–N, 3 Y–N | 1.04 | 1.420 | 1.061 | 1.061 |
| (012) | 112 | 125.5 | no | 1 Mn–O, 1 C–O, 8 Y–O, 6 Mn–N | 1.24 | 1.568 | 1.090 | 1.090 |
| (100) | 84 | 98.0 | no | 2 Mn–O, 10 Y–O, 3 Y–N, 2 Mn–N | 1.29 | 1.729 | 1.098 | 1.098 |
| (011) | 56 | 52.6 | no | 4 Y–O, 2 Y–N, 3 Mn–O | 1.75 | 1.873 | 1.124 | 1.124 |
| (100) | 84 | 98.0 | no | 9 Y–O, 4 Mn–O, 3 Y–N, 1 Mn–N | 1.25 | 1.823 | 1.184 | 1.184 |
| (100) | 168 | 196.1 | no | 16 Y–O, 6 Y–N, 10 Mn–O, 2 Mn–N | 1.41 | 1.781 | 1.190 | 1.189 |
| (0 1 −2) | 84 | 78.0 | no | 2 Mn–O, 1 C–O, 2 Mn–N, 4 Y–O, 2 Y–N | 1.70 | 1.704 | 1.192 | 1.192 |
| (001) | 28 | 23.9 | no | 2 Y–O, 2 Y–N, 2 Mn–O | 1.09 | 2.305 | 1.206 | 1.206 |
| (0 1 −2) | 84 | 78.0 | no | 6 Y–O, 3 Mn–O, 2 Mn–N, 2 Y–N | 1.21 | 1.733 | 1.216 | 1.213 |
| (012) | 56 | 62.7 | no | 6 Y–O, 2 Mn–O, 4 Y–N | 1.20 | 1.956 | 1.266 | 1.266 |
| (0 1 −2) | 84 | 78.0 | no | 1 C–N, 2 Mn–N, 6 Y–O, 4 Mn–O | 1.62 | 1.820 | 1.278 | 1.278 |
| (0 1 −2) | 84 | 78.0 | no | 2 Mn–O, 2 C–O, 2 Mn–N, 2 Y–O, 2 Y–N | 1.31 | 1.841 | 1.280 | 1.280 |
| (001) | 56 | 47.7 | no | 6 Y–O, 2 Y–N, 2 Mn–N | 1.89 | 2.305 | 1.318 | 1.318 |
| (013) | 168 | 158.1 | no | 14 Y–O, 2 Y–N, 2 C–N, 4 Mn–O, 4 Mn–N | 1.33 | 2.062 | 1.321 | 1.318 |
| (100) | 84 | 98.0 | no | 2 Mn–O, 10 Y–O, 3 Y–N, 2 Mn–N | 0.65 | 1.893 | 1.364 | 1.364 |
| (001) | 28 | 23.9 | no | 3 Y–O, 2 Mn–O | 1.41 | 2.062 | 1.367 | 1.367 |
| (0 1 −2) | 168 | 155.9 | no | 3 C–N, 2 Mn–N, 12 Y–O, 8 Mn–O | 2.28 | 1.906 | 1.389 | 1.385 |
| (012) | 56 | 62.7 | no | 3 Mn–O, 4 Y–O, 1 Mn–N, 2 Y–N | 1.72 | 1.905 | 1.413 | 1.413 |
| (011) | 56 | 52.6 | no | 4 Y–N, 3 Y–O, 2 Mn–O | 1.01 | 1.931 | 1.440 | 1.440 |
| (013) | 168 | 158.1 | no | 14 Y–O, 2 Y–N, 2 C–N, 4 Mn–O, 4 Mn–N | 1.38 | 2.287 | 1.508 | 1.507 |
| (0 1 −3) | 84 | 97.3 | no | 4 Mn–O, 1 Mn–N, 2 Y–N, 1 C–N, 3 Y–O, 2 C–O | 1.84 | 2.309 | 1.548 | 1.544 |
| (013) | 84 | 79.0 | no | 3 Mn–O, 7 Y–O, 6 Y–N, 1 Mn–N | 1.70 | 2.434 | 1.551 | 1.551 |
| (0 1 −1) | 56 | 61.9 | no | 9 Y–O, 1 Mn–N, 2 Y–N | 1.72 | 2.320 | 1.557 | 1.557 |
| (013) | 84 | 79.0 | no | 2 Mn–O, 7 Y–O, 3 Mn–N, 2 Y–N | 1.68 | 2.160 | 1.609 | 1.609 |
| (0 1 −3) | 84 | 97.3 | no | 2 C–O, 2 Mn–O, 3 Mn–N, 4 Y–N, 4 Y–O | 2.11 | 2.040 | 1.644 (cut to 40 steps, as more were rejected) | 1.589 |
| (0 1 −3) | 168 | 194.5 | no | 10 Mn–O, 1 Mn–N, 4 C–N, 14 Y–O, 2 C–O | 2.69 | 2.287 | 1.662 | 1.647 |
| (0 1 −3) | 84 | 97.3 | no | 4 Mn–O, 1 Mn–N, 2 C–N, 7 Y–O, 1 C–O | 2.58 | 2.313 | 1.804 | 1.803 |
| (014) | 84 | 98.5 | no | 2 Mn–O, 10 Y–O, 4 Y–N, 4 Mn–N | 2.12 | 2.395 | 1.833 | 1.764 |
| (0 1 −3) | 84 | 97.3 | no | 9 Y–O, 3 Mn–O, 3 Mn–N, 4 Y–N | 1.14 | 2.153 | 1.843 | 1.843 |
| (014) | 84 | 98.5 | no | 3 Mn–O, 10 Y–O, 6 Y–N, 3 Mn–N | 1.74 | 2.652 | 1.889 | 1.889 |
| (014) | 168 | 196.9 | no | 21 Y–O, 7 Mn–O, 4 C–N | 1.45 | 2.656 | 1.931 | 1.930 |
| (014) | 84 | 98.5 | no | 10 Y–O, 4 Mn–O, 2 C–N | 1.41 | 2.644 | 1.958 | 1.958 |
| (014) | 168 | 196.9 | no | 21 Y–O, 7 Mn–O, 4 C–N | 1.30 | 2.715 | 1.994 | 1.993 |
| (014) | 84 | 98.5 | no | 1 Mn–O, 3 Mn–N, 3 C–O, 5 Y–O, 2 C–N | 2.45 | 2.694 | 1.998 | 1.998 |
| (001) | 56 | 47.7 | no | 3 Mn–O, 2 Mn–N, 6 Y–O | 0.79 | 2.397 | 2.019 | 2.019 |
| (0 1 −2) | 84 | 78.0 | no | 2 Mn–N, 4 Y–N, 11 Y–O, 1 Mn–O | 2.46 | 2.820 | 2.212 | 2.212 |
| (001) | 28 | 23.9 | no | 2 Y–N, 1 Mn–N, 3 Y–O | 0.62 | 3.088 | 2.606 | 2.606 |
| (001) | 28 | 23.9 | no | 1 Mn–O, 1 Mn–N, 2 Y–O, 2 Y–N | 1.18 | 3.213 | 2.720 | 2.720 |

A face's best cut is its lowest, though a tie within 5% goes to one with like sides, and then to the one with fewest atoms. The whole ranking took 18 minutes on a machine with 16 CPU cores.

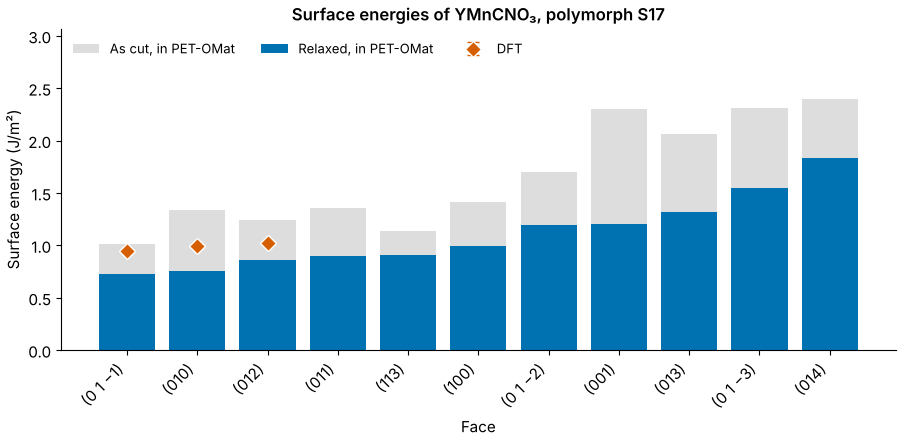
The energy of each face's best cut, before and after relaxing in PET-OMat, and in DFT for the faces that were run there, with their numerical errors where those are larger than the markers.

### The equilibrium shape

By Wulff's construction, the shape of least surface energy for its volume has each face at a distance from the centre in proportion to its γ. A face whose plane lies outside the others' doesn't appear. Where a slab's sides differ, both get their mean energy.

| Face | γ (J/m²) | Share of the area |
| --- | --- | --- |
| (0 1 −1) | 0.724 | 28% |
| (010) | 0.758 | 12% |
| (012) | 0.865 | 20% |
| (011) | 0.900 | none |
| (113) | 0.908 | 18% |
| (100) | 0.998 | 19% |
| (0 1 −2) | 1.192 | none |
| (001) | 1.206 | 4% |
| (013) | 1.321 | none |
| (0 1 −3) | 1.548 | none |
| (014) | 1.833 | none |

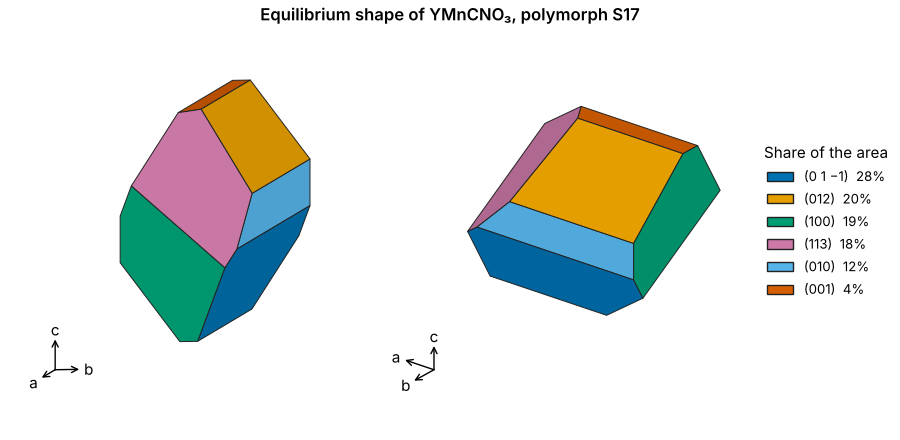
The equilibrium shape by Wulff's construction from PET-OMat's surface energies, seen from two directions. Faces that symmetry makes equal share a colour with their opposites, and the arrows are the cell's edges.

The mean over the area is Σ share × γ = 0.860 J/m², and the faces' spread about it is 15% of that. With the distances in units of γ, the shape has an area of 15.64 and a volume of 4.482, so its shape factor A/V^(2/3) is 5.75, against (36π)^(1/3) = 4.84 for a sphere. The crystal has 12.13 Å³ an atom, so a particle whose volume is that of a cube of side L has a surface energy per atom of 53.67 meV/Å² × 5.75 × 12.13 Å³/L, which is 75 meV for 5 nm, 19 meV for 20 nm and 4 meV for 100 nm.

### Slabs in DFT

The faces (0 1 −1), (010) and (012) are calculated in r²SCAN+rVV10+U, in VASP with a 600 eV cutoff. Each run starts from PET-OMat's slab. After each DFT point, the next geometry is the least of PET-OMat's energy with its slope corrected to DFT's forces, within 0.2 Å.

#### The (0 1 −1) face

The slab has 56 atoms in 2 repeats of the crystal, and as cut is 10.2 Å thick between its outermost atoms, with 15.3 Å of vacuum. Its surface cell is 3.582 by 17.340 Å at 85.3°, with an area of 61.91 Å², and its k-mesh is 5×1×1. The cut breaks 2 Y–O bonds, 3 Mn–O bonds, 1 Mn–N bond and 2 Y–N bonds in each surface cell. For speed the projectors are applied in real space, here and in the crystal's run. Its two sides differ, so a dipole correction is applied, and the energy is the mean of the two. The 25 atoms nearest the middle are held.

The crystal itself is calculated first, in a cell with the same surface vectors and a 5×1×3 mesh, so that errors of the mesh cancel. VASP printed:

```
  FREE ENERGIE OF THE ION-ELECTRON SYSTEM (eV)
  ---------------------------------------------------
  free  energy   TOTEN  =      -345.02302714 eV

  energy  without entropy=     -345.02302714  energy(sigma->0) =     -345.02302714

 POSITION                                       TOTAL-FORCE (eV/Angst)
 -----------------------------------------------------------------------------------
      1.77381      2.87312      1.71536         0.003648      0.010690     -0.017860
      0.59419      0.65560      4.47251         0.018005     -0.023670     -0.014542
     -0.04773      9.96786      3.73480         0.001014      0.008151     -0.005038
      4.21068     11.69458      1.11234        -0.015461     -0.069737      0.009892
      1.80735      4.08094      1.97029         0.003146     -0.051237     -0.097595
      1.74262      1.69119      1.44714        -0.014577      0.098893      0.019489
     -0.24033     11.00570      4.35764         0.006811     -0.009461     -0.105859
      0.14299      8.94609      3.09574        -0.047483      0.077595     -0.003823
      0.15818      1.77663      4.85605        -0.002844      0.016879     -0.017670
      0.13476      0.01867      3.41046         0.002776      0.012733      0.036564
      1.53651      0.05579      5.10802        -0.015925      0.007713     -0.006362
      3.34116     13.84864      4.79935         0.019104     -0.018730     -0.147066
      3.73200      7.76686      0.37971        -0.005165     -0.050588      0.186512
      3.48655     16.00073      1.13441        -0.035890      0.037767      0.002411
      1.44307     11.52077      2.08064         0.022477      0.005334      0.009191
      3.84144     12.82725      0.67059        -0.047096      0.027420     -0.035405
      3.77104     10.61690      0.49360        -0.004629      0.021712      0.056642
      1.88687      6.81665      2.17934         0.065892     -0.033797     -0.184474
      1.59073     14.47909      2.90479         0.009887     -0.005003      0.160095
      0.15363      5.52121      4.21786        -0.025185     -0.037267     -0.054993
     -0.06732      0.53112      1.29891         0.002426     -0.165483      0.095615
      1.96042      4.43810      3.96434        -0.028195      0.261721     -0.015963
      1.15215      7.28501      3.99835         0.035585     -0.200141      0.154893
      1.49116     14.57743      0.93709         0.069804      0.042796     -0.043533
      3.65518      5.73677      1.28817        -0.005035      0.078513      0.022784
      1.96135     -1.64501      3.44540        -0.006023     -0.051635      0.024481
      1.54545     12.67968      4.22822        -0.004984      0.071791     -0.013888
      1.93640      8.86703      1.12120        -0.002082     -0.062961     -0.014500
 -----------------------------------------------------------------------------------
    total drift:                                0.001185      0.006735      0.008600
```

Its 28 atoms have −345.0230 eV, or −12.32225 eV each, and its largest force is 0.264 eV/Å. Those leftover forces are taken off the slab's, and the work that they do is added back to its energy, so that only the face moves the atoms.

The slab's point 1:

```
       N       E                     dE             d eps       ncg     rms          rms(c)
DAV:   1    -0.681509595356E+03   -0.68151E+03   -0.17701E+01  5832   0.530E+01    0.543E+00
DAV:   2    -0.681311042169E+03    0.19855E+00   -0.38599E+00  6160   0.189E+01    0.381E+00
DAV:   3    -0.681124914673E+03    0.18613E+00   -0.53295E-01  6456   0.940E+00    0.260E+00
DAV:   4    -0.680830139161E+03    0.29478E+00   -0.28061E-01  6096   0.113E+01    0.143E+00
DAV:   5    -0.680712414512E+03    0.11772E+00   -0.43197E-01  6264   0.772E+00    0.148E+00
DAV:   6    -0.680703155007E+03    0.92595E-02   -0.11740E-01  6112   0.206E+00    0.131E+00
DAV:   7    -0.680639063228E+03    0.64092E-01   -0.40513E-02  6144   0.385E+00    0.134E+00
DAV:   8    -0.680627519970E+03    0.11543E-01   -0.10973E-01  5968   0.467E+00    0.150E+00
DAV:   9    -0.680622421264E+03    0.50987E-02   -0.46333E-02  6256   0.203E+00    0.138E+00
DAV:  10    -0.680621321776E+03    0.10995E-02   -0.74319E-03  6552   0.527E-01    0.131E+00
DAV:  11    -0.680621397423E+03   -0.75647E-04   -0.21630E-03  6216   0.491E-01    0.117E+00
DAV:  12    -0.680630457236E+03   -0.90598E-02   -0.47003E-02  5992   0.271E+00    0.562E-01
DAV:  13    -0.680635608116E+03   -0.51509E-02   -0.18060E-02  6096   0.108E+00    0.478E-01
DAV:  14    -0.680642122072E+03   -0.65140E-02   -0.11881E-02  6288   0.117E+00    0.438E-01
DAV:  15    -0.680645126960E+03   -0.30049E-02   -0.66900E-03  6160   0.919E-01    0.454E-01
DAV:  16    -0.680650156662E+03   -0.50297E-02   -0.75692E-03  6056   0.859E-01    0.232E-01
DAV:  17    -0.680657039988E+03   -0.68833E-02   -0.78674E-03  6224   0.802E-01    0.381E-01
DAV:  18    -0.680661195026E+03   -0.41550E-02   -0.53924E-03  6024   0.818E-01    0.190E-01
DAV:  19    -0.680666022901E+03   -0.48279E-02   -0.69604E-03  5944   0.831E-01    0.172E-01
DAV:  20    -0.680670416294E+03   -0.43934E-02   -0.81769E-03  5984   0.102E+00    0.211E-01
DAV:  21    -0.680671975358E+03   -0.15591E-02   -0.40660E-03  5952   0.470E-01    0.110E-01
DAV:  22    -0.680673500886E+03   -0.15255E-02   -0.29862E-03  5552   0.503E-01    0.928E-02
DAV:  23    -0.680674658065E+03   -0.11572E-02   -0.23852E-03  5720   0.383E-01    0.963E-02
DAV:  24    -0.680675482945E+03   -0.82488E-03   -0.10616E-03  5144   0.275E-01    0.834E-02
DAV:  25    -0.680676538792E+03   -0.10558E-02   -0.11936E-03  5288   0.346E-01    0.119E-01
DAV:  26    -0.680677379230E+03   -0.84044E-03   -0.13425E-03  5632   0.316E-01    0.869E-02
DAV:  27    -0.680677827258E+03   -0.44803E-03   -0.60368E-04  4664   0.191E-01    0.104E-01
DAV:  28    -0.680679195517E+03   -0.13683E-02   -0.24096E-03  5520   0.515E-01    0.724E-02
DAV:  29    -0.680680545287E+03   -0.13498E-02   -0.53269E-03  5616   0.700E-01    0.996E-02
DAV:  30    -0.680680694465E+03   -0.14918E-03   -0.14187E-03  5304   0.158E-01    0.822E-02
DAV:  31    -0.680680907844E+03   -0.21338E-03   -0.40502E-04  4000   0.160E-01    0.756E-02
DAV:  32    -0.680681573688E+03   -0.66584E-03   -0.15453E-03  5472   0.365E-01    0.127E-01
DAV:  33    -0.680681795150E+03   -0.22146E-03   -0.80859E-04  5312   0.249E-01    0.106E-01
DAV:  34    -0.680681863582E+03   -0.68432E-04   -0.24499E-04  4104   0.957E-02    0.116E-01
DAV:  35    -0.680682488582E+03   -0.62500E-03   -0.16301E-03  4880   0.423E-01    0.859E-02
DAV:  36    -0.680682727112E+03   -0.23853E-03   -0.70978E-04  5008   0.156E-01    0.522E-02
DAV:  37    -0.680683162135E+03   -0.43502E-03   -0.10333E-03  5000   0.331E-01    0.598E-02
DAV:  38    -0.680683385694E+03   -0.22356E-03   -0.67078E-04  4784   0.178E-01    0.593E-02
DAV:  39    -0.680683450678E+03   -0.64984E-04   -0.15324E-04  3920   0.102E-01    0.583E-02
DAV:  40    -0.680684015486E+03   -0.56481E-03   -0.97949E-04  4720   0.309E-01    0.521E-02
DAV:  41    -0.680684631191E+03   -0.61570E-03   -0.12564E-03  5232   0.327E-01    0.465E-02
DAV:  42    -0.680684380823E+03    0.25037E-03   -0.31093E-04  4344   0.133E-01    0.462E-02
DAV:  43    -0.680684389061E+03   -0.82381E-05   -0.51442E-05  3552   0.447E-02
   1 F= -.68068439E+03 E0= -.68068277E+03  d E =-.323410E-02  mag=    -8.2549

  FREE ENERGIE OF THE ION-ELECTRON SYSTEM (eV)
  ---------------------------------------------------
  free  energy   TOTEN  =      -680.68438906 eV

  energy  without entropy=     -680.68115496  energy(sigma->0) =     -680.68277201

 dipolmoment           0.000000      0.000000      0.844223 electrons x Angstroem

 POSITION                                       TOTAL-FORCE (eV/Angst)
 -----------------------------------------------------------------------------------
      3.19556      9.67282      8.53154        -0.038328      0.115516      0.110116
      0.57819      0.56947      9.12092         0.062197      0.195292      0.153436
      2.36059      7.92069     11.34528         0.268998      0.234649      0.328020
      4.91311     16.38184     11.94830        -0.003146      0.289279     -0.019310
      1.68463      6.19396     13.96774        -0.173204      0.857615      0.585925
      3.73349     14.16432     14.70544         0.539986      0.393785      1.075021
      0.64172      4.07626     17.05429         0.136187     -0.270875      0.199930
      2.84307     12.70288     17.77046         0.073170      0.855960      0.062767
      3.05579      8.48988      8.22840        -0.067328      0.039981      0.141372
      3.33603     10.85586      8.88849        -0.095979     -0.220922     -0.252322
      1.29948     15.19992     11.68008        -0.055829     -0.181151     -0.209556
      3.53971      0.30704     12.20322        -0.000006     -0.200084     -0.369846
      1.87535      5.17220     13.32868        -0.003491     -0.280770     -0.619592
      1.49203      7.23181     14.59058         0.111574     -0.341173     -0.091861
      2.73321     11.46919     17.58460        -0.010434     -0.194250     -0.142271
      2.96609     13.90489     17.93635        -0.123004     -0.882691     -0.372772
      1.51617     14.40646      7.51279         0.012335     -0.007611      0.531277
      1.52284     17.27205      8.04638         0.052215     -0.056223      0.146979
      3.90226      5.41083      8.68573         0.244107      0.263978      0.185297
      3.28888     13.80678      9.51939         0.042035     -0.083502     -0.230778
      0.20941      1.73123      9.53135        -0.051818     -0.148974     -0.156274
      2.89771     17.21952      9.78662        -0.026564     -0.012898     -0.168059
      1.88191      3.99296     10.61264         0.223481      0.357163     -0.922102
      1.92095      6.84301     10.72653        -0.161801     -0.506034     -0.691926
      1.99136      9.05335     10.90352        -0.172190      0.170606      0.192636
      1.63647     12.22684     11.36735        -0.134632     -0.159633     -0.952042
      3.17543      7.74688     12.31357        -0.134759     -0.066393     -0.502031
      3.61923      3.04276     12.41227         0.141613      0.111297     -0.861759
      3.32309     10.70520     13.13773         0.011643     -0.056890     -0.332969
      3.27406     13.52739     13.64339        -0.487441     -0.403933     -1.148321
      1.88599      1.74732     14.45079        -0.154118      0.057783     -0.547257
      1.48251     10.11704     15.09718         0.003225      0.063161     -0.171561
      3.37107     15.32053     15.03517         0.003807     -0.152552     -0.017854
      4.60463     13.49427     15.37520         0.029976     -0.054552     -0.065718
      3.57307      0.32206     16.12522         0.001191     -0.159288      0.237157
      3.56972      3.33922     16.14982         0.001426     -0.037973      0.034120
      0.61833      5.34954     16.93765         0.183300     -0.209543      0.134082
      3.43407      8.36371     16.75972        -0.084897      0.158179     -0.104864
      1.25691      3.39635     17.94365        -0.193207      0.531802     -0.398972
      3.11145     16.76017     17.97841         0.158384     -0.097628     -0.537216
      2.10972      4.34812      8.64951        -0.133932      0.601498      0.260297
      1.21983      7.30024      8.63954        -0.010354     -0.415206      0.437723
      3.22352     10.80354     11.17003         0.089910     -0.124977     -0.227211
      3.07198     14.03984     11.53185         0.001867      0.168402      0.770817
      0.11033      0.66421     14.19727        -0.083263      0.123033      0.519845
      2.88451      3.51112     14.23128        -0.035483     -0.099346      0.458445
      1.59391      7.22656     16.84233         0.036141     -0.037092     -0.171669
      0.91696     10.43136     17.06752        -0.041479     -0.071957      0.099250
      3.30654     15.53847      8.12757        -0.011536     -0.120403      0.099149
      1.49119     12.67567      9.00243         0.047229      0.280554      0.101068
      3.66876      5.09314     11.35413         0.180214     -0.202060      1.059688
      1.80510      1.96288     11.52111        -0.116290     -0.450301      0.315753
      1.51820     11.86371     13.67833        -0.091413      0.437468      1.107399
      3.27781      8.90578     14.46116         0.063271     -0.213979      0.811985
      1.76172      1.36648     16.82960         0.013403     -0.155488      0.016509
      1.27815     15.61695     17.28184        -0.036960      0.369351      0.110051
 -----------------------------------------------------------------------------------
    total drift:                               -0.013031     -0.005070     -0.003013
```

The slab's point 2:

```
       N       E                     dE             d eps       ncg     rms          rms(c)
DAV:   1    -0.587749963052E+03   -0.58775E+03   -0.32221E+03  4796   0.426E+02    0.192E+01
DAV:   2    -0.673565449386E+03   -0.85815E+02   -0.71038E+02  6184   0.150E+02    0.157E+01
DAV:   3    -0.679070161333E+03   -0.55047E+01   -0.33938E+01  6168   0.466E+01    0.121E+01
DAV:   4    -0.681345586813E+03   -0.22754E+01   -0.46175E+00  6400   0.152E+01    0.927E+00
DAV:   5    -0.682632137743E+03   -0.12866E+01   -0.18870E+00  6256   0.178E+01    0.375E+00
DAV:   6    -0.682699573274E+03   -0.67436E-01   -0.65150E-01  6232   0.626E+00    0.266E+00
DAV:   7    -0.682706492252E+03   -0.69190E-02   -0.15796E-01  6248   0.534E+00    0.160E+00
DAV:   8    -0.682699824152E+03    0.66681E-02   -0.14919E-01  6152   0.540E+00    0.826E-01
DAV:   9    -0.682701338547E+03   -0.15144E-02   -0.42270E-02  6312   0.192E+00    0.787E-01
DAV:  10    -0.682704618636E+03   -0.32801E-02   -0.14690E-02  6064   0.137E+00    0.404E-01
DAV:  11    -0.682705125218E+03   -0.50658E-03   -0.88527E-03  6216   0.660E-01    0.204E-01
DAV:  12    -0.682704733295E+03    0.39192E-03   -0.27262E-03  6304   0.388E-01    0.147E-01
DAV:  13    -0.682704490307E+03    0.24299E-03   -0.81261E-04  6104   0.266E-01    0.129E-01
DAV:  14    -0.682704375441E+03    0.11487E-03   -0.68909E-04  5784   0.198E-01    0.593E-02
DAV:  15    -0.682704474687E+03   -0.99246E-04   -0.21675E-04  4464   0.155E-01    0.615E-02
DAV:  16    -0.682704557277E+03   -0.82590E-04   -0.13456E-04  4016   0.124E-01    0.336E-02
DAV:  17    -0.682704727424E+03   -0.17015E-03   -0.14593E-04  4016   0.112E-01    0.350E-02
DAV:  18    -0.682704897211E+03   -0.16979E-03   -0.16969E-04  4248   0.789E-02    0.168E-02
DAV:  19    -0.682705030822E+03   -0.13361E-03   -0.54196E-05  3232   0.566E-02    0.260E-02
DAV:  20    -0.682705200622E+03   -0.16980E-03   -0.25422E-05  3008   0.619E-02    0.661E-03
DAV:  21    -0.682705316776E+03   -0.11615E-03   -0.53913E-05  3320   0.477E-02    0.573E-03
DAV:  22    -0.682705400208E+03   -0.83432E-04   -0.15939E-05  2880   0.490E-02    0.449E-03
DAV:  23    -0.682705504325E+03   -0.10412E-03   -0.27539E-05  2976   0.398E-02    0.837E-03
DAV:  24    -0.682705608709E+03   -0.10438E-03   -0.19497E-05  2920   0.462E-02    0.575E-03
DAV:  25    -0.682705692769E+03   -0.84060E-04   -0.25323E-05  3056   0.365E-02    0.543E-03
DAV:  26    -0.682705723781E+03   -0.31012E-04   -0.13362E-05  2896   0.407E-02    0.314E-03
DAV:  27    -0.682705758799E+03   -0.35018E-04   -0.14710E-05  2880   0.304E-02    0.241E-03
DAV:  28    -0.682705799158E+03   -0.40358E-04   -0.14868E-05  2920   0.365E-02    0.162E-03
DAV:  29    -0.682705807001E+03   -0.78433E-05   -0.79429E-06  2848   0.287E-02
   1 F= -.68270581E+03 E0= -.68270439E+03  d E =-.282934E-02  mag=   -10.2902

  FREE ENERGIE OF THE ION-ELECTRON SYSTEM (eV)
  ---------------------------------------------------
  free  energy   TOTEN  =      -682.70580700 eV

  energy  without entropy=     -682.70297766  energy(sigma->0) =     -682.70439233

 dipolmoment           0.000000      0.000000      0.750962 electrons x Angstroem
```

The slab's point 3, which is its lowest:

```
       N       E                     dE             d eps       ncg     rms          rms(c)
DAV:   1    -0.677142554237E+03   -0.67714E+03   -0.29027E+02  5312   0.146E+02    0.607E+00
DAV:   2    -0.682142972638E+03   -0.50004E+01   -0.47758E+01  5592   0.269E+01    0.329E+00
DAV:   3    -0.682657388147E+03   -0.51442E+00   -0.43695E+00  6184   0.111E+01    0.200E+00
DAV:   4    -0.682715823706E+03   -0.58436E-01   -0.48030E-01  6480   0.386E+00    0.115E+00
DAV:   5    -0.682719075569E+03   -0.32519E-02   -0.59707E-02  6488   0.176E+00    0.713E-01
DAV:   6    -0.682720079939E+03   -0.10044E-02   -0.13388E-02  6464   0.834E-01    0.486E-01
DAV:   7    -0.682721126503E+03   -0.10466E-02   -0.76666E-03  6136   0.604E-01    0.182E-01
DAV:   8    -0.682721456172E+03   -0.32967E-03   -0.28059E-03  6088   0.402E-01    0.131E-01
DAV:   9    -0.682721463818E+03   -0.76464E-05   -0.58523E-04  5608   0.214E-01    0.734E-02
DAV:  10    -0.682721437508E+03    0.26310E-04   -0.24022E-04  5072   0.116E-01    0.466E-02
DAV:  11    -0.682721467099E+03   -0.29591E-04   -0.80874E-05  3888   0.112E-01    0.210E-02
DAV:  12    -0.682721466502E+03    0.59678E-06   -0.27041E-05  3048   0.713E-02
   1 F= -.68272147E+03 E0= -.68272016E+03  d E =-.260922E-02  mag=   -10.3076

  FREE ENERGIE OF THE ION-ELECTRON SYSTEM (eV)
  ---------------------------------------------------
  free  energy   TOTEN  =      -682.72146650 eV

  energy  without entropy=     -682.71885729  energy(sigma->0) =     -682.72016189

 dipolmoment           0.000000      0.000000      0.749258 electrons x Angstroem

 POSITION                                       TOTAL-FORCE (eV/Angst)
 -----------------------------------------------------------------------------------
      3.12922      9.75965      8.53466        -0.010378      0.002416     -0.009351
      0.57646      0.60166      9.16683         0.021384     -0.008590     -0.010796
      2.36059      7.92069     11.34528         0.373629     -0.036924      0.619909
      4.91311     16.38184     11.94830         0.003886      0.360741      0.025563
      1.68463      6.19396     13.96774        -0.151973      0.732349      0.506973
      3.73349     14.16432     14.70544         0.523332      0.164384      0.835466
      0.72047      4.05709     17.00628        -0.019202     -0.060876      0.001809
      2.81842     12.63843     17.67219        -0.006333      0.035921      0.013331
      2.97313      8.57947      8.24865         0.005125      0.034805      0.009188
      3.28884     10.93969      8.87823         0.017900     -0.003137     -0.069674
      1.29948     15.19992     11.68008        -0.039489     -0.169008     -0.209943
      3.53971      0.30704     12.20322        -0.007537     -0.252725     -0.275647
      1.87535      5.17220     13.32868        -0.005388     -0.207327     -0.542360
      1.49203      7.23181     14.59058         0.108063     -0.322584     -0.188038
      2.72216     11.39668     17.49373        -0.011167      0.049552      0.021468
      2.92722     13.82966     17.82422         0.008516     -0.061994     -0.113003
      1.52314     14.45253      7.60515         0.009984      0.002740      0.161099
      1.53107     17.28157      8.10238         0.008676     -0.004095      0.045072
      3.88886      5.50995      8.79985        -0.051925     -0.053563     -0.039406
      3.29257     13.83127      9.54938         0.018002     -0.020079     -0.140129
      0.17595      1.74451      9.57281        -0.018423      0.021984     -0.035720
      2.91910     17.27346      9.82329        -0.010487      0.014866      0.003383
      1.88191      3.99296     10.61264         0.194037      0.396700     -0.649549
      1.92095      6.84301     10.72653        -0.130402     -0.186604     -0.331254
      1.99136      9.05335     10.90352        -0.305049      0.173324      0.102155
      1.63647     12.22684     11.36735        -0.156063     -0.169726     -0.788639
      3.17543      7.74688     12.31357        -0.136847     -0.002878     -0.573322
      3.61923      3.04276     12.41227         0.127347      0.136118     -0.745448
      3.32309     10.70520     13.13773        -0.008884     -0.039156     -0.390321
      3.27406     13.52739     13.64339        -0.471522     -0.362950     -1.061654
      1.88599      1.74732     14.45079        -0.057054      0.000018     -0.512047
      1.47814     10.11048     15.07435         0.016537     -0.009519     -0.130869
      3.35271     15.30902     15.04874        -0.010608      0.011509     -0.004020
      4.62491     13.50660     15.35787        -0.006180      0.009796     -0.006779
      3.59526      0.30361     16.10837        -0.004935     -0.053963      0.187316
      3.63303      3.30342     16.12728        -0.003453      0.008152      0.059179
      0.70275      5.32563     16.87064         0.007830      0.006243      0.001779
      3.42993      8.36700     16.73396        -0.026482      0.054083     -0.001592
      1.35432      3.41284     17.89132         0.024067      0.015886      0.028396
      3.14951     16.70986     17.89129         0.061713     -0.040164     -0.171731
      2.09290      4.46396      8.69569        -0.026429      0.257218     -0.021172
      1.13374      7.44823      8.77049         0.036265     -0.191648      0.146296
      3.22352     10.80354     11.17003         0.097401      0.055004     -0.219292
      3.07198     14.03984     11.53185        -0.007810      0.177921      0.999188
      0.11033      0.66421     14.19727        -0.057957      0.164927      0.212505
      2.88451      3.51112     14.23128        -0.018567     -0.089355      0.385085
      1.59265      7.21626     16.79817         0.044026      0.013578     -0.039285
      0.91035     10.37985     17.04589        -0.017077     -0.132361      0.074030
      3.31566     15.57851      8.19995        -0.004977     -0.032693      0.017442
      1.49474     12.72144      9.02973        -0.000730      0.058852     -0.018888
      3.66876      5.09314     11.35413         0.203674     -0.305897      1.045666
      1.80510      1.96288     11.52111        -0.064323     -0.414428      0.221018
      1.51820     11.86371     13.67833        -0.073936      0.415061      1.000714
      3.27781      8.90578     14.46116         0.016483     -0.168788      0.582248
      1.78863      1.34436     16.80170        -0.002326     -0.053290     -0.012397
      1.31367     15.59757     17.20495        -0.003966      0.080172      0.006049
 -----------------------------------------------------------------------------------
    total drift:                               -0.015136      0.010236      0.085568

 magnetization (x)

# of ion       s       p       d       f       tot
--------------------------------------------------
    1       -0.005  -0.034  -0.001   0.000  -0.041
    2       -0.000  -0.001  -0.000   0.000  -0.001
    3       -0.002  -0.007  -0.001   0.000  -0.010
    4        0.001   0.016   0.001   0.000   0.018
    5        0.001   0.002  -0.000   0.000   0.002
    6        0.001   0.003   0.000   0.000   0.004
    7       -0.000  -0.000  -0.000   0.000  -0.001
    8        0.004   0.022  -0.001   0.000   0.026
    9       -0.006   0.001  -0.005   0.000  -0.009
   10       -0.003  -0.013  -0.002   0.000  -0.017
   11        0.008  -0.016   0.006   0.000  -0.002
   12        0.003   0.033  -0.004   0.000   0.032
   13        0.003  -0.010   0.003   0.000  -0.004
   14       -0.005   0.007  -0.002   0.000  -0.000
   15        0.002  -0.039   0.005   0.000  -0.032
   16       -0.000  -0.009   0.000   0.000  -0.009
   17        0.000   0.002   0.000   0.000   0.002
   18        0.000   0.000  -0.000   0.000   0.000
   19       -0.016  -0.085  -0.005   0.000  -0.107
   20        0.003   0.021   0.003   0.000   0.028
   21       -0.001  -0.003  -0.000   0.000  -0.005
   22       -0.000   0.000  -0.000   0.000  -0.000
   23       -0.005  -0.052  -0.003   0.000  -0.060
   24       -0.005  -0.025  -0.001   0.000  -0.031
   25       -0.007  -0.029  -0.003   0.000  -0.039
   26       -0.002  -0.032  -0.001   0.000  -0.036
   27       -0.001  -0.006  -0.000   0.000  -0.007
   28        0.003   0.024   0.003   0.000   0.029
   29       -0.003  -0.037  -0.003   0.000  -0.043
   30        0.004   0.014   0.002   0.000   0.021
   31       -0.006  -0.038  -0.001   0.000  -0.045
   32        0.004   0.025   0.002   0.000   0.031
   33       -0.002  -0.003  -0.000   0.000  -0.005
   34        0.000   0.004   0.000   0.000   0.004
   35       -0.002  -0.030  -0.003   0.000  -0.035
   36        0.003   0.011   0.003   0.000   0.017
   37       -0.004  -0.014  -0.003   0.000  -0.021
   38       -0.002  -0.025  -0.002   0.000  -0.029
   39        0.000  -0.000   0.000   0.000  -0.000
   40       -0.000  -0.003  -0.000   0.000  -0.003
   41       -0.040  -0.039  -4.325  -0.001  -4.404
   42       -0.028  -0.027  -4.382  -0.000  -4.437
   43       -0.023  -0.025  -4.346  -0.000  -4.394
   44        0.020   0.023   4.350   0.000   4.394
   45       -0.029  -0.032  -4.257  -0.000  -4.319
   46        0.022   0.032   4.291   0.000   4.345
   47       -0.024  -0.027  -4.368  -0.000  -4.420
   48        0.027   0.028   4.293   0.000   4.348
   49        0.000   0.000   0.005   0.000   0.006
   50       -0.000   0.002   0.004   0.000   0.006
   51       -0.001  -0.000  -0.001  -0.001  -0.003
   52        0.001   0.002   0.009   0.000   0.012
   53       -0.001  -0.000   0.002  -0.001  -0.000
   54       -0.000   0.002   0.003  -0.000   0.004
   55       -0.002   0.000   0.001  -0.001  -0.002
   56       -0.000  -0.001  -0.005  -0.001  -0.007
--------------------------------------------------
tot         -0.116  -0.389  -8.738  -0.005  -9.248
```

The whole job in r²SCAN+rVV10+U, with the crystal's run, took 170 minutes on a machine with 16 CPU cores. For each point the relaxation's driver returned the following. Its force is the largest on a free atom, after the crystal's are taken off.

| Point | Energy (eV) | Work added back (eV) | Largest force (eV/Å) | Surface energy (J/m²) | Expected further fall (J/m²) | Electronic cycles |
| --- | --- | --- | --- | --- | --- | --- |
| 1 | −680.6828 | −0.0855 | 0.912 | 1.2004 | 0.0276 | 43 |
| 2 | −682.7044 | −0.0060 | 0.444 | 0.9491 | 0.0052 | 29 |
| 3 | −682.7202 | −0.0309 | 0.038 | 0.9439 | 0.0003 | 12 |

At the lowest point, γ = (E_slab + W − N e_crystal)/2A = (−682.7202 + (−0.0309) − 56 × (−12.32225))/(2 × 61.91) = 0.05891 eV/Å², or 0.944 J/m². PET-OMat gave 0.724. The largest force on a held atom is 1.22 eV/Å. The relaxation ends here, since the forces on free atoms are under 0.04 eV/Å.

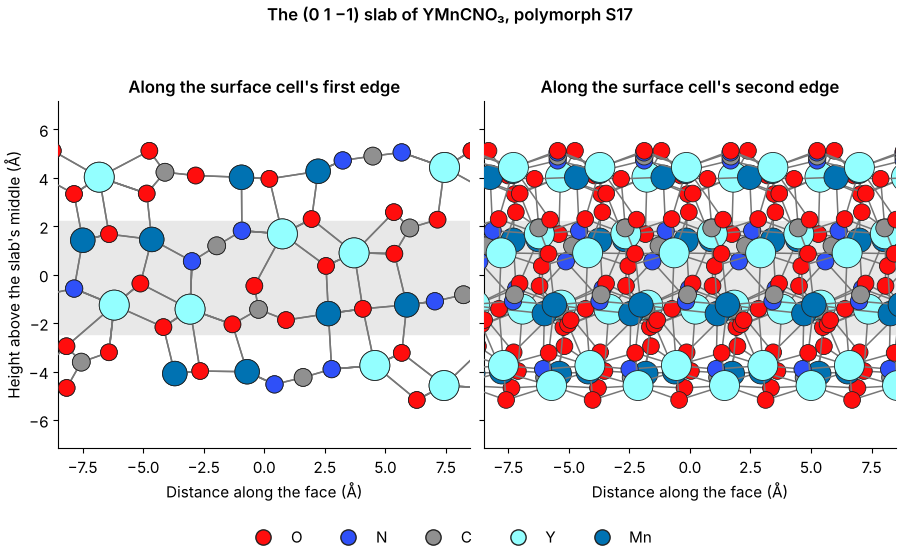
The (0 1 −1) slab at its lowest point in DFT, seen edge on from two directions, with vacuum above and below. The grey band spans the atoms that were held where the crystal has them.

The crystal has a gap of 2.77 eV, but this slab has none. The vacuum levels of its two sides differ by 2.20 eV, so it is polar, and charge can cross it by an amount that depends on the thickness. PET-OMat has no long-range field and can't test that, so this γ is rough and has no error bar.

To test the mesh, the first point is run again on 7×2×1, with the crystal on 7×2×5. The crystal's energy and then the slab's:

```
  FREE ENERGIE OF THE ION-ELECTRON SYSTEM (eV)
  ---------------------------------------------------
  free  energy   TOTEN  =      -345.02274050 eV

  energy  without entropy=     -345.02274050  energy(sigma->0) =     -345.02274050

  FREE ENERGIE OF THE ION-ELECTRON SYSTEM (eV)
  ---------------------------------------------------
  free  energy   TOTEN  =      -680.68010962 eV

  energy  without entropy=     -680.67855673  energy(sigma->0) =     -680.67933318
```

With −0.0854 eV of work added back, they give 1.2008 J/m² against 1.2004, a change of +0.0004.

Once relaxed it has O, N and C outermost on top and O and Y below. The atom that moved most is N 9, by 0.93 Å. The atoms are numbered in the order of VASP's output. In the table x and y lie in the face and z is the height above the slab's middle, all in Å. The move is from the atom's place in the crystal, and a positive outward move is away from the middle. Neighbours are counted out to the bonds' cutoffs.

| Atom | x | y | z | Move | Outward | Neighbours in the crystal, as cut and relaxed |
| --- | --- | --- | --- | --- | --- | --- |
| C 1 | 3.129 | 9.760 | −4.240 | 0.459 | −0.055 | 2, 2, 2 |
| C 2 | 0.576 | 0.602 | −3.608 | 0.076 | +0.051 | 3, 3, 3 |
| C 3 | 2.361 | 7.921 | −1.430 | held |  | 3, 3, 3 |
| C 4 | 4.913 | 16.382 | −0.827 | held |  | 2, 2, 2 |
| C 5 | 1.685 | 6.194 | 1.193 | held |  | 2, 2, 2 |
| C 6 | 3.733 | 14.164 | 1.930 | held |  | 3, 3, 3 |
| C 7 | 0.720 | 4.057 | 4.231 | 0.287 | +0.173 | 3, 3, 3 |
| C 8 | 2.818 | 12.638 | 4.897 | 0.341 | +0.236 | 2, 2, 2 |
| N 9 | 2.973 | 8.579 | −4.526 | 0.931 | −0.408 | 4, 2, 3 |
| N 10 | 3.289 | 10.940 | −3.897 | 0.240 | +0.225 | 4, 4, 4 |
| N 11 | 1.299 | 15.200 | −1.095 | held |  | 3, 3, 3 |
| N 12 | 3.540 | 0.307 | −0.572 | held |  | 4, 4, 4 |
| N 13 | 1.875 | 5.172 | 0.554 | held |  | 4, 4, 4 |
| N 14 | 1.492 | 7.232 | 1.816 | held |  | 4, 4, 4 |
| N 15 | 2.722 | 11.397 | 4.719 | 0.451 | +0.326 | 3, 3, 3 |
| N 16 | 2.927 | 13.830 | 5.049 | 0.216 | +0.133 | 4, 3, 3 |
| O 17 | 1.523 | 14.453 | −5.170 | 0.085 | +0.045 | 4, 3, 3 |
| O 18 | 0.124 | −0.001 | −4.673 | 0.058 | +0.053 | 4, 3, 3 |
| O 19 | 3.889 | 5.510 | −3.975 | 0.224 | +0.163 | 4, 4, 4 |
| O 20 | 3.293 | 13.831 | −3.226 | 0.052 | −0.005 | 4, 4, 4 |
| O 21 | 0.176 | 1.745 | −3.202 | 0.046 | +0.028 | 3, 3, 3 |
| O 22 | 1.512 | −0.009 | −2.952 | 0.076 | +0.030 | 3, 3, 3 |
| O 23 | 1.882 | 3.993 | −2.162 | held |  | 4, 4, 4 |
| O 24 | 1.921 | 6.843 | −2.048 | held |  | 4, 4, 4 |
| O 25 | 1.991 | 9.053 | −1.871 | held |  | 2, 2, 2 |
| O 26 | 1.636 | 12.227 | −1.408 | held |  | 5, 5, 5 |
| O 27 | 3.175 | 7.747 | −0.461 | held |  | 2, 2, 2 |
| O 28 | 3.619 | 3.043 | −0.363 | held |  | 4, 4, 4 |
| O 29 | 3.323 | 10.705 | 0.363 | held |  | 4, 4, 4 |
| O 30 | 3.274 | 13.527 | 0.868 | held |  | 4, 4, 4 |
| O 31 | 1.886 | 1.747 | 1.676 | held |  | 4, 4, 4 |
| O 32 | 1.478 | 10.110 | 2.299 | 0.057 | +0.042 | 4, 4, 4 |
| O 33 | 3.353 | 15.309 | 2.274 | 0.072 | −0.040 | 3, 3, 2 |
| O 34 | 4.625 | 13.507 | 2.583 | 0.079 | +0.017 | 3, 3, 2 |
| O 35 | 0.013 | 0.304 | 3.333 | 0.087 | +0.008 | 4, 4, 4 |
| O 36 | 3.633 | 3.303 | 3.352 | 0.251 | −0.087 | 4, 4, 4 |
| O 37 | 4.285 | 5.326 | 4.096 | 0.740 | +0.479 | 2, 2, 2 |
| O 38 | 3.430 | 8.367 | 3.959 | 0.161 | −0.121 | 5, 4, 4 |
| O 39 | 1.354 | 3.413 | 5.116 | 0.568 | +0.090 | 2, 1, 2 |
| O 40 | 3.150 | 16.710 | 5.116 | 0.161 | −0.009 | 4, 3, 3 |
| Mn 41 | 2.093 | 4.464 | −4.079 | 0.136 | +0.014 | 4, 3, 3 |
| Mn 42 | 1.134 | 7.448 | −4.005 | 0.166 | −0.027 | 4, 3, 4 |
| Mn 43 | 3.224 | 10.804 | −1.605 | held |  | 5, 5, 5 |
| Mn 44 | 3.072 | 14.040 | −1.243 | held |  | 5, 5, 5 |
| Mn 45 | 0.110 | 0.664 | 1.422 | held |  | 4, 4, 4 |
| Mn 46 | 2.885 | 3.511 | 1.456 | held |  | 4, 4, 4 |
| Mn 47 | 1.593 | 7.216 | 4.023 | 0.320 | +0.140 | 5, 4, 4 |
| Mn 48 | 0.910 | 10.380 | 4.271 | 0.333 | +0.026 | 5, 4, 4 |
| Y 49 | 3.316 | 15.579 | −4.575 | 0.080 | −0.009 | 7, 6, 6 |
| Y 50 | 1.495 | 12.721 | −3.745 | 0.087 | −0.056 | 7, 6, 6 |
| Y 51 | 3.669 | 5.093 | −1.421 | held |  | 8, 8, 8 |
| Y 52 | 1.805 | 1.963 | −1.254 | held |  | 8, 8, 8 |
| Y 53 | 1.518 | 11.864 | 0.903 | held |  | 7, 7, 7 |
| Y 54 | 3.278 | 8.906 | 1.686 | held |  | 7, 7, 7 |
| Y 55 | 1.789 | 1.344 | 4.027 | 0.056 | −0.040 | 8, 6, 7 |
| Y 56 | 1.314 | 15.598 | 4.430 | 0.238 | +0.196 | 8, 8, 6 |

These are the cut slab's bonds that have an atom within 2 Å of the outermost ones, with the same pairs of atoms after relaxing.

| Bond | Count | Mean and range as cut (Å) | Relaxed (Å) |
| --- | --- | --- | --- |
| C–N | 4 | 1.223 (1.21 to 1.23) | 1.232 (1.21 to 1.26) |
| Mn–N | 5 | 2.116 (2.08 to 2.15) | 2.173 (2.09 to 2.30) |
| Y–N | 4 | 2.494 (2.45 to 2.57) | 2.563 (2.47 to 2.72) |
| C–O | 6 | 1.289 (1.26 to 1.32) | 1.293 (1.26 to 1.34) |
| Mn–O | 13 | 2.124 (1.96 to 2.46) | 2.089 (1.95 to 2.30) |
| Y–O | 26 | 2.390 (2.19 to 2.73) | 2.414 (2.16 to 2.98) |

No surface stress is taken from this slab, since a held atom is under more than 0.5 eV/Å or has lost a neighbour.

#### The (010) face

The slab has 56 atoms in 2 repeats of the crystal, and as cut is 12.6 Å thick between its outermost atoms, with 15.3 Å of vacuum. Its surface cell is 3.582 by 14.588 Å at 91.7°, with an area of 52.24 Å², and its k-mesh is 5×2×1. The cut breaks 2 Y–N bonds, 2 Mn–N bonds, 2 Mn–O bonds and 1 Y–O bond in each surface cell. For speed the projectors are applied in real space, here and in the crystal's run. Its two sides differ, so a dipole correction is applied, and the energy is the mean of the two. The 19 atoms nearest the middle are held.

The crystal itself is calculated first, in a cell with the same surface vectors and a 5×2×3 mesh, so that errors of the mesh cancel. VASP printed:

```
  FREE ENERGIE OF THE ION-ELECTRON SYSTEM (eV)
  ---------------------------------------------------
  free  energy   TOTEN  =      -345.02248313 eV

  energy  without entropy=     -345.02248313  energy(sigma->0) =     -345.02248313

 POSITION                                       TOTAL-FORCE (eV/Angst)
 -----------------------------------------------------------------------------------
      3.50618      2.19077      1.88730         0.002876      0.003971     -0.021186
      2.32656      1.17400      5.27631         0.018854     -0.026377     -0.004405
      1.68463      9.52389      1.08804         0.000840      0.004234     -0.008578
      4.09295      8.70564      4.51310        -0.014340     -0.059927      0.035358
      3.53971      3.40573      1.66890         0.004065     -0.082452     -0.072891
      3.47499      0.99480      2.08364        -0.016971      0.096667     -0.019021
      1.49203     10.71984      1.27447         0.005929     -0.048537     -0.095946
      1.87535      8.33673      0.88052        -0.048133      0.071542     -0.032938
      1.89054      2.35695      5.20974        -0.003055      0.008967     -0.025141
      1.86712      0.18419      4.53207         0.002085      0.025824      0.029628
      3.26887      0.85748      6.09084        -0.014587      0.003913     -0.008267
      1.49108     13.51998      0.61371         0.019145     -0.073693     -0.128531
      3.61428      4.79097      5.31260        -0.006268      0.023146      0.190383
      3.36883     12.70347      2.91287        -0.035694      0.035480     -0.010856
      1.32535      8.90904      5.47562         0.023083      0.008923      0.005636
      3.72372      9.58876      3.67754        -0.047226      0.012123     -0.042764
      3.65331      7.47432      4.34546        -0.004226      0.041574      0.044536
      0.03678      6.01896      0.83295         0.065934     -0.101012     -0.159112
      1.47301     11.96002      5.12577         0.010308      0.056516      0.149739
      1.88599      5.58600      3.20914        -0.024638     -0.056178     -0.035962
      1.66504     -0.13576      2.38292        -0.002180     -0.116355      0.152512
      3.69278      4.48712      3.38191        -0.022872      0.240477     -0.112782
      2.88451      7.13750      2.34193         0.040040     -0.130370      0.218202
      1.37343     11.31056      3.26573         0.067060      0.021821     -0.051914
      1.80510      4.68308      0.41374        -0.005128      0.081982     -0.009051
      3.25056     13.23682      5.19060        -0.006265     -0.037963      0.042458
      3.27781     12.22202      0.52454        -0.006050      0.060060     -0.040261
      1.81867      6.08933      5.58550        -0.002586     -0.064359      0.011156
 -----------------------------------------------------------------------------------
    total drift:                                0.011129      0.005010      0.008960
```

Its 28 atoms have −345.0225 eV, or −12.32223 eV each, and its largest force is 0.267 eV/Å. Those leftover forces are taken off the slab's, and the work that they do is added back to its energy, so that only the face moves the atoms.

The slab's point 1:

```
       N       E                     dE             d eps       ncg     rms          rms(c)
DAV:   1    -0.683353204105E+03   -0.68335E+03   -0.12127E+01 11672   0.221E+01    0.403E+00
DAV:   2    -0.683339866540E+03    0.13338E-01   -0.12264E+00 12504   0.893E+00    0.275E+00
DAV:   3    -0.683258427376E+03    0.81439E-01   -0.45813E-01 12584   0.718E+00    0.215E+00
DAV:   4    -0.683237583670E+03    0.20844E-01   -0.22923E-01 12296   0.300E+00    0.146E+00
DAV:   5    -0.683230391177E+03    0.71925E-02   -0.30839E-02 12784   0.139E+00    0.140E+00
DAV:   6    -0.683229485087E+03    0.90609E-03   -0.31983E-02 12808   0.123E+00    0.117E+00
DAV:   7    -0.683258698343E+03   -0.29213E-01   -0.48014E-02 11952   0.187E+00    0.211E+00
DAV:   8    -0.683253696630E+03    0.50017E-02   -0.17177E-02 12024   0.629E-01    0.204E+00
DAV:   9    -0.683225284600E+03    0.28412E-01   -0.17145E-02 12296   0.932E-01    0.122E+00
DAV:  10    -0.683192304861E+03    0.32980E-01   -0.16086E-01 11656   0.218E+00    0.138E+00
DAV:  11    -0.683202749652E+03   -0.10445E-01   -0.30246E-02 11728   0.955E-01    0.967E-01
DAV:  12    -0.683205180782E+03   -0.24311E-02   -0.50441E-03 12824   0.369E-01    0.945E-01
DAV:  13    -0.683209213597E+03   -0.40328E-02   -0.55178E-03 11344   0.615E-01    0.659E-01
DAV:  14    -0.683211651673E+03   -0.24381E-02   -0.87224E-03 12144   0.763E-01    0.377E-01
DAV:  15    -0.683213249081E+03   -0.15974E-02   -0.48582E-03 12400   0.481E-01    0.284E-01
DAV:  16    -0.683214573574E+03   -0.13245E-02   -0.24275E-03 11680   0.342E-01    0.192E-01
DAV:  17    -0.683216316433E+03   -0.17429E-02   -0.30489E-03 11768   0.283E-01    0.225E-01
DAV:  18    -0.683216741549E+03   -0.42512E-03   -0.11762E-03 11176   0.267E-01    0.201E-01
DAV:  19    -0.683216757456E+03   -0.15907E-04   -0.35081E-04  8456   0.150E-01    0.190E-01
DAV:  20    -0.683216973891E+03   -0.21644E-03   -0.43095E-04  8880   0.112E-01    0.195E-01
DAV:  21    -0.683216867624E+03    0.10627E-03   -0.30936E-04  8136   0.126E-01    0.181E-01
DAV:  22    -0.683216836488E+03    0.31136E-04   -0.19050E-03  9696   0.465E-01    0.115E-01
DAV:  23    -0.683216931570E+03   -0.95081E-04   -0.11964E-03 11264   0.145E-01    0.919E-02
DAV:  24    -0.683217054633E+03   -0.12306E-03   -0.13163E-04  7720   0.839E-02    0.889E-02
DAV:  25    -0.683217343602E+03   -0.28897E-03   -0.78334E-04  8840   0.271E-01    0.581E-02
DAV:  26    -0.683217475578E+03   -0.13198E-03   -0.52363E-04 10376   0.123E-01    0.317E-02
DAV:  27    -0.683217476746E+03   -0.11677E-05   -0.74485E-05  7336   0.587E-02
   1 F= -.68321748E+03 E0= -.68321442E+03  d E =-.612233E-02  mag=     0.0783

  FREE ENERGIE OF THE ION-ELECTRON SYSTEM (eV)
  ---------------------------------------------------
  free  energy   TOTEN  =      -683.21747675 eV

  energy  without entropy=     -683.21135442  energy(sigma->0) =     -683.21441558

 dipolmoment           0.000000      0.000000      0.987815 electrons x Angstroem

 POSITION                                       TOTAL-FORCE (eV/Angst)
 -----------------------------------------------------------------------------------
      3.09755      1.86480      7.98556         0.089510      0.157541      0.034488
      0.70301      8.78583     10.29192         0.148592     -0.031688      0.400869
      2.34338      1.15391     11.22926         0.168436     -0.013919      0.189986
     -0.16545      8.09288     13.57372        -0.083459      0.626888     -0.049144
      1.65609      0.75976     14.37299        -0.016813     -0.225594      0.031442
      2.26467      7.26540     16.99276         0.118926     -0.115742      0.231174
     -0.05659     14.22047     17.88023         0.081597     -0.043516      0.000380
      1.49484      6.69632     20.15375        -0.020957      0.252668      0.014102
      3.27459      2.99627      8.42489        -0.183131     -0.579510      0.018801
      2.93783      0.70879      7.55145        -0.052260      0.120142      0.261716
      0.02527      6.90572     13.36621         0.061323     -0.419284     -0.704598
      3.22439      9.28883     13.76016         0.074465     -0.333588     -0.509475
      1.68962      1.97472     14.15458         0.007229      0.141783     -0.540494
      1.18175     14.14463     14.56932        -0.047551      0.241455     -0.201638
      1.62202      5.55834     19.70791        -0.113187      0.232146      0.020493
      1.37962      7.86468     20.53500         0.028552     -0.546582     -0.488068
     -0.14877     12.57865      8.85029         0.051439      0.211326     -0.295745
      1.77783      5.73645      8.97388        -0.134146      0.055437     -0.074683
      0.67559      9.45484      9.19350         0.013407      0.005718      0.265320
      0.09093      7.61079     10.34142         0.071833     -0.120733     -0.280305
      1.90155      0.22563     10.42560         0.014891      0.040655      0.023249
      1.50686     11.96572     11.01724         0.067184      0.127783     -0.098741
      1.89420      2.36046     11.20651        -0.111688      0.107414     -0.293632
      0.06541      4.76874     11.05122         0.057067     -0.020924      0.002651
      1.33470      9.13377     11.33857        -0.015462     -0.142634     -0.457733
      3.26887      0.85748     12.07195        -0.439101     -0.101344     -0.729365
     -0.35901     12.08897     13.09940         0.150896      0.091358     -1.042274
      1.76914      4.58795     13.31863         0.163458     -0.105226     -1.659979
      1.51874     11.27246     15.39855         0.030764     -0.107214     -0.655230
      0.03591      4.15499     15.69482         0.007782     -0.416751     -1.050473
      1.87363      8.15775     16.16323        -0.017597      0.275599     -0.365425
      1.89015      6.03025     16.76770        -0.063757      0.089855     -0.062244
      3.17003     13.20452     17.12282        -0.060966      0.007912     -0.100157
      3.20877     10.42042     17.66139         0.014996     -0.006859      0.015606
      3.53617      0.81081     17.67868        -0.046568      0.042099      0.044350
      1.68230      3.37163     17.78629         0.022238      0.179224      0.063070
      3.03484      7.48530     17.98547        -0.064063     -0.031244     -0.181071
      0.77304     13.96192     18.83760        -0.036150      0.045401     -0.209822
      1.39438     10.60676     19.77240         0.069765     -0.247054     -0.571804
      3.43526      2.80198     19.91015         0.152437     -0.061889     -0.487229
     -0.02222      6.38615      8.61394         0.070395     -0.274857      0.563991
      0.72540     14.25696      8.04601        -0.142019     -0.315246      0.401581
      1.59059     11.37367      9.06379        -0.026634      0.196461      0.406445
      1.42037      3.71059      9.47981        -0.024760      0.302050      0.105540
      1.03443      5.70649     14.82762        -0.066546     -0.098793      1.451986
      2.95425     13.01406     14.86861        -0.081237     -0.413323      1.330299
      3.10580      9.87955     15.75142        -0.001349      0.190849      0.833112
      1.84269      3.05611     15.86759        -0.065765      0.923746      0.810263
     -0.29215     13.21012     11.17667        -0.023430     -0.211585      0.374207
      1.81868      6.08933     11.56661         0.085014     -0.114900      0.756819
     -0.04499      3.25207     12.89943         0.061767      0.320624      0.930549
      1.42772     10.79101     13.01023         0.066676      0.097318      0.799337
      1.39212     11.66793     17.90379        -0.007696      0.045944      0.295360
      3.43417      4.71209     18.36716         0.005367     -0.194005      0.143581
      1.63954      1.87237     19.27651        -0.012847     -0.095075      0.114229
      3.18023      9.25262     19.63708         0.003131      0.259683      0.174334
 -----------------------------------------------------------------------------------
    total drift:                                0.012534      0.006163      0.032853
```

The slab's point 2:

```
       N       E                     dE             d eps       ncg     rms          rms(c)
DAV:   1    -0.558442652507E+03   -0.55844E+03   -0.44185E+03 10048   0.504E+02    0.204E+01
DAV:   2    -0.669776496955E+03   -0.11133E+03   -0.92551E+02 12416   0.171E+02    0.136E+01
DAV:   3    -0.681407875421E+03   -0.11631E+02   -0.57189E+01 12340   0.449E+01    0.964E+00
DAV:   4    -0.683370866558E+03   -0.19630E+01   -0.71293E+00 12664   0.168E+01    0.521E+00
DAV:   5    -0.683523459981E+03   -0.15259E+00   -0.15756E+00 12672   0.715E+00    0.270E+00
DAV:   6    -0.683537536008E+03   -0.14076E-01   -0.34529E-01 12944   0.390E+00    0.172E+00
DAV:   7    -0.683546072311E+03   -0.85363E-02   -0.12199E-01 12704   0.209E+00    0.842E-01
DAV:   8    -0.683552266577E+03   -0.61943E-02   -0.36791E-02 12768   0.150E+00    0.638E-01
DAV:   9    -0.683553331886E+03   -0.10653E-02   -0.83900E-03 12760   0.828E-01    0.457E-01
DAV:  10    -0.683553528979E+03   -0.19709E-03   -0.68022E-03 12544   0.908E-01    0.260E-01
DAV:  11    -0.683553491483E+03    0.37497E-04   -0.22408E-03 12672   0.450E-01    0.106E-01
DAV:  12    -0.683553637544E+03   -0.14606E-03   -0.78524E-04 12352   0.205E-01    0.803E-02
DAV:  13    -0.683553770679E+03   -0.13313E-03   -0.28959E-04 10928   0.141E-01    0.349E-02
DAV:  14    -0.683553984502E+03   -0.21382E-03   -0.87668E-05  7376   0.764E-02    0.246E-02
DAV:  15    -0.683554272083E+03   -0.28758E-03   -0.17460E-04  8800   0.801E-02    0.154E-02
DAV:  16    -0.683554437940E+03   -0.16586E-03   -0.69208E-05  6648   0.570E-02    0.137E-02
DAV:  17    -0.683554708644E+03   -0.27070E-03   -0.78699E-05  6896   0.551E-02    0.103E-02
DAV:  18    -0.683554937672E+03   -0.22903E-03   -0.75242E-05  7032   0.523E-02    0.891E-03
DAV:  19    -0.683555124502E+03   -0.18683E-03   -0.35295E-05  6264   0.443E-02    0.693E-03
DAV:  20    -0.683555450395E+03   -0.32589E-03   -0.91701E-05  7400   0.483E-02    0.451E-03
DAV:  21    -0.683555548291E+03   -0.97896E-04   -0.22630E-05  6072   0.447E-02    0.348E-03
DAV:  22    -0.683555642370E+03   -0.94079E-04   -0.19372E-05  6008   0.384E-02    0.282E-03
DAV:  23    -0.683555740332E+03   -0.97963E-04   -0.24791E-05  6128   0.389E-02    0.266E-03
DAV:  24    -0.683555779064E+03   -0.38732E-04   -0.12866E-05  5856   0.368E-02    0.226E-03
DAV:  25    -0.683555823313E+03   -0.44248E-04   -0.11492E-05  5744   0.340E-02    0.199E-03
DAV:  26    -0.683555833981E+03   -0.10668E-04   -0.12898E-05  5888   0.334E-02
   1 F= -.68355583E+03 E0= -.68355441E+03  d E =-.284503E-02  mag=     0.0000

  FREE ENERGIE OF THE ION-ELECTRON SYSTEM (eV)
  ---------------------------------------------------
  free  energy   TOTEN  =      -683.55583398 eV

  energy  without entropy=     -683.55298895  energy(sigma->0) =     -683.55441147

 dipolmoment           0.000000      0.000000      0.972048 electrons x Angstroem
```

The slab's point 3:

```
       N       E                     dE             d eps       ncg     rms          rms(c)
DAV:   1    -0.659754697407E+03   -0.65975E+03   -0.72259E+02  8196   0.206E+02    0.953E+00
DAV:   2    -0.682234899687E+03   -0.22480E+02   -0.20868E+02 11692   0.693E+01    0.471E+00
DAV:   3    -0.683706419353E+03   -0.14715E+01   -0.15890E+01 12656   0.216E+01    0.436E+00
DAV:   4    -0.683714093010E+03   -0.76737E-02   -0.10758E+00 12520   0.708E+00    0.362E+00
DAV:   5    -0.683559681441E+03    0.15441E+00   -0.88869E-01 12448   0.607E+00    0.164E+00
DAV:   6    -0.683592305338E+03   -0.32624E-01   -0.35427E-01 12336   0.256E+00    0.157E+00
DAV:   7    -0.683584235496E+03    0.80698E-02   -0.30392E-02 12672   0.108E+00    0.141E+00
DAV:   8    -0.683567739978E+03    0.16496E-01   -0.15881E-01 11944   0.190E+00    0.588E-01
DAV:   9    -0.683569384115E+03   -0.16441E-02   -0.49849E-02 11688   0.941E-01    0.503E-01
DAV:  10    -0.683565954900E+03    0.34292E-02   -0.12247E-02 12496   0.638E-01    0.297E-01
DAV:  11    -0.683567838251E+03   -0.18834E-02   -0.14770E-02 12416   0.453E-01    0.273E-01
DAV:  12    -0.683567073877E+03    0.76437E-03   -0.21674E-03 11136   0.283E-01    0.159E-01
DAV:  13    -0.683566974051E+03    0.99826E-04   -0.23799E-03 11088   0.195E-01    0.416E-02
DAV:  14    -0.683567042351E+03   -0.68300E-04   -0.32440E-04  8920   0.980E-02    0.221E-02
DAV:  15    -0.683567102929E+03   -0.60578E-04   -0.31284E-05  6840   0.519E-02    0.197E-02
DAV:  16    -0.683567191514E+03   -0.88585E-04   -0.49757E-05  7376   0.539E-02    0.823E-03
DAV:  17    -0.683567264714E+03   -0.73200E-04   -0.24483E-05  6464   0.369E-02    0.560E-03
DAV:  18    -0.683567357108E+03   -0.92394E-04   -0.25305E-05  6088   0.377E-02    0.476E-03
DAV:  19    -0.683567417703E+03   -0.60595E-04   -0.30628E-05  6336   0.343E-02    0.437E-03
DAV:  20    -0.683567488165E+03   -0.70463E-04   -0.28639E-05  6256   0.351E-02    0.354E-03
DAV:  21    -0.683567532378E+03   -0.44212E-04   -0.33800E-05  6576   0.331E-02    0.306E-03
DAV:  22    -0.683567565952E+03   -0.33575E-04   -0.95068E-06  5816   0.298E-02    0.194E-03
DAV:  23    -0.683567602579E+03   -0.36626E-04   -0.19244E-05  6016   0.291E-02    0.168E-03
DAV:  24    -0.683567615281E+03   -0.12702E-04   -0.76407E-06  5760   0.293E-02
   1 F= -.68356762E+03 E0= -.68356647E+03  d E =-.229337E-02  mag=    -0.0000

  FREE ENERGIE OF THE ION-ELECTRON SYSTEM (eV)
  ---------------------------------------------------
  free  energy   TOTEN  =      -683.56761528 eV

  energy  without entropy=     -683.56532191  energy(sigma->0) =     -683.56646860

 dipolmoment           0.000000      0.000000      0.984184 electrons x Angstroem
```

The slab's point 4, which is its lowest:

```
       N       E                     dE             d eps       ncg     rms          rms(c)
DAV:   1    -0.661490885895E+03   -0.66149E+03   -0.68029E+02  8272   0.160E+02    0.879E+00
DAV:   2    -0.682724961197E+03   -0.21234E+02   -0.19428E+02 11864   0.644E+01    0.422E+00
DAV:   3    -0.683844937087E+03   -0.11200E+01   -0.13517E+01 12352   0.180E+01    0.427E+00
DAV:   4    -0.683824366657E+03    0.20570E-01   -0.10085E+00 12816   0.596E+00    0.377E+00
DAV:   5    -0.683570204180E+03    0.25416E+00   -0.91069E-01 12520   0.516E+00    0.169E+00
DAV:   6    -0.683608766958E+03   -0.38563E-01   -0.44621E-01 12488   0.234E+00    0.176E+00
DAV:   7    -0.683602646854E+03    0.61201E-02   -0.36962E-02 12824   0.110E+00    0.166E+00
DAV:   8    -0.683584450780E+03    0.18196E-01   -0.34594E-01 12112   0.275E+00    0.102E+00
DAV:   9    -0.683573575333E+03    0.10875E-01   -0.10323E-01 12160   0.171E+00    0.664E-01
DAV:  10    -0.683570287219E+03    0.32881E-02   -0.21368E-02 12640   0.540E-01    0.431E-01
DAV:  11    -0.683569645256E+03    0.64196E-03   -0.87955E-03 12368   0.389E-01    0.200E-01
DAV:  12    -0.683570271802E+03   -0.62655E-03   -0.34470E-03 12152   0.243E-01    0.157E-01
DAV:  13    -0.683570053200E+03    0.21860E-03   -0.89707E-04 10232   0.200E-01    0.836E-02
DAV:  14    -0.683570073032E+03   -0.19832E-04   -0.40906E-04  9440   0.111E-01    0.422E-02
DAV:  15    -0.683570062575E+03    0.10457E-04   -0.39002E-05  7128   0.571E-02
   1 F= -.68357006E+03 E0= -.68356907E+03  d E =-.198551E-02  mag=    -0.0000

  FREE ENERGIE OF THE ION-ELECTRON SYSTEM (eV)
  ---------------------------------------------------
  free  energy   TOTEN  =      -683.57006257 eV

  energy  without entropy=     -683.56807706  energy(sigma->0) =     -683.56906982

 dipolmoment           0.000000      0.000000      0.979771 electrons x Angstroem

 POSITION                                       TOTAL-FORCE (eV/Angst)
 -----------------------------------------------------------------------------------
      3.03504      1.68210      8.11898         0.001537      0.010677      0.009040
      0.70968      8.71377     10.36750         0.032810     -0.063114      0.027541
      2.31881      1.13813     11.26188         0.022449     -0.025230     -0.000027
     -0.16545      8.09288     13.57372        -0.063124      0.499393     -0.070788
      1.65609      0.75976     14.37299        -0.015334     -0.037264      0.011117
      2.27928      7.24792     16.97105        -0.013350     -0.057187      0.035378
     -0.05179     14.20727     17.78628         0.019971     -0.029755     -0.012621
      1.51594      6.65644     20.07107         0.001428      0.004837     -0.015713
      3.20271      2.79356      8.59186        -0.006165     -0.024092     -0.022578
      2.87177      0.53572      7.67535        -0.022244     -0.012640     -0.009373
      0.02527      6.90572     13.36621         0.012550     -0.411371     -0.753179
      3.22439      9.28883     13.76016         0.141617     -0.216896     -0.648919
      1.68962      1.97472     14.15458        -0.000352      0.043620     -0.585976
      1.18175     14.14463     14.56932        -0.046785      0.143814     -0.282718
      1.65007      5.50011     19.68910        -0.040453      0.065877     -0.029036
      1.39120      7.83405     20.39092         0.008376     -0.045689     -0.076236
     -0.18124     12.47801      8.90648        -0.041011      0.032776     -0.025237
      1.77984      5.56808      8.99991        -0.024912     -0.067023     -0.006916
      0.48737      9.55519      9.43396         0.025215     -0.064954     -0.074339
      0.15996      7.50843     10.29931        -0.017689      0.037856      0.088714
      1.86450      0.19604     10.48373         0.003183      0.026672      0.023895
      1.49541     11.96783     11.07450         0.005060      0.060936      0.140361
      1.85361      2.34020     11.23576        -0.005264      0.003758     -0.031327
      0.06554      4.75688     11.02355        -0.000843      0.003546      0.115128
      1.47630      8.92352     11.35913        -0.061530      0.071503      0.072269
      3.26887      0.85748     12.07195        -0.380626      0.002542     -0.425937
     -0.35901     12.08897     13.09940         0.121464     -0.061499     -0.709469
      1.76914      4.58795     13.31863         0.149062     -0.140932     -1.838590
      1.51874     11.27246     15.39855         0.028624     -0.075666     -0.870562
      0.03591      4.15499     15.69482         0.049986     -0.423536     -1.139018
      1.87363      8.15775     16.16323         0.000590      0.287728     -0.421616
      1.88838      6.02180     16.73466         0.001989      0.034896      0.044492
      3.15162     13.18817     17.05234         0.022860      0.045570      0.002957
      3.22180     10.42112     17.63627         0.012139      0.054522      0.151161
      3.54165      0.79737     17.59418        -0.001325      0.012236     -0.021379
      1.71000      3.35585     17.76833        -0.008052      0.020095      0.194078
      3.07130      7.45264     17.94212         0.025165      0.005277      0.004608
      0.79990     13.95021     18.72562        -0.016326      0.005120     -0.003643
      1.41983     10.58029     19.70476        -0.004750     -0.094751     -0.109866
      3.48594      2.72977     19.81025         0.047442     -0.018202     -0.108321
     -0.01599      6.07698      8.78979        -0.013268      0.020559     -0.008405
      0.66700     14.10703      8.15753        -0.000451     -0.027830      0.061871
      1.59146     11.32576      9.18574         0.036230      0.036973     -0.035473
      1.35087      3.60387      9.54727         0.006406      0.005425     -0.005131
      1.03443      5.70649     14.82762        -0.118714     -0.094919      1.482915
      2.95425     13.01406     14.86861        -0.119010     -0.434362      1.322483
      3.10580      9.87955     15.75142        -0.004391      0.025788      0.647624
      1.84269      3.05611     15.86759        -0.014546      0.883477      0.518311
     -0.30768     13.20852     11.24850        -0.007726     -0.040339      0.058427
      1.81868      6.08933     11.56661         0.117753      0.052972      1.071566
     -0.04499      3.25207     12.89943         0.054401      0.293183      1.161010
      1.42772     10.79101     13.01023         0.114669     -0.361935      1.133961
      1.40134     11.66385     17.88327        -0.005773     -0.028783      0.024512
     -0.11742      4.66172     18.35980        -0.001350     -0.057524     -0.003862
      1.68786      1.80338     19.20386        -0.003897      0.081222     -0.018263
      3.20094      9.23634     19.58987        -0.003717      0.042644     -0.038902
 -----------------------------------------------------------------------------------
    total drift:                                0.009033      0.031661      0.050486

 magnetization (x)

# of ion       s       p       d       f       tot
--------------------------------------------------
    1       -0.000  -0.010   0.001   0.000  -0.009
    2        0.000   0.001   0.000   0.000   0.002
    3       -0.000  -0.002  -0.000   0.000  -0.003
    4       -0.001  -0.006   0.000   0.000  -0.007
    5        0.002   0.019   0.000   0.000   0.021
    6       -0.001  -0.002  -0.001   0.000  -0.004
    7        0.001   0.002   0.000   0.000   0.003
    8       -0.000  -0.000   0.000   0.000  -0.000
    9       -0.004   0.033  -0.005   0.000   0.024
   10        0.002  -0.019   0.005   0.000  -0.012
   11        0.003  -0.015   0.003   0.000  -0.010
   12        0.000   0.024  -0.004   0.000   0.020
   13        0.003   0.032  -0.004   0.000   0.031
   14        0.006  -0.026   0.006   0.000  -0.013
   15       -0.000   0.001  -0.000   0.000   0.000
   16        0.000   0.001  -0.000   0.000   0.001
   17       -0.005  -0.003  -0.001   0.000  -0.008
   18       -0.002   0.012   0.007   0.000   0.016
   19       -0.004  -0.010  -0.002   0.000  -0.016
   20        0.007   0.028   0.003   0.000   0.038
   21        0.004   0.011   0.001   0.000   0.016
   22       -0.005  -0.047  -0.003   0.000  -0.055
   23       -0.004  -0.012  -0.002   0.000  -0.018
   24       -0.002  -0.007  -0.001   0.000  -0.010
   25        0.000   0.003   0.000   0.000   0.003
   26       -0.000  -0.001  -0.000   0.000  -0.001
   27        0.004   0.016   0.003   0.000   0.023
   28        0.003   0.022   0.003   0.000   0.028
   29       -0.004  -0.029  -0.001   0.000  -0.034
   30       -0.006  -0.027  -0.001   0.000  -0.035
   31       -0.007  -0.018  -0.002   0.000  -0.027
   32        0.003   0.008   0.002   0.000   0.012
   33        0.004   0.011   0.002   0.000   0.017
   34       -0.003  -0.031  -0.003   0.000  -0.037
   35       -0.002  -0.004  -0.000   0.000  -0.006
   36       -0.002  -0.026  -0.004   0.000  -0.032
   37       -0.000   0.000   0.000   0.000   0.000
   38        0.000   0.002   0.000   0.000   0.002
   39       -0.000  -0.002  -0.000   0.000  -0.002
   40       -0.000  -0.001  -0.000   0.000  -0.001
   41        0.054   0.034   4.216   0.000   4.304
   42        0.037   0.027   4.288  -0.000   4.351
   43       -0.023  -0.033  -4.332  -0.000  -4.389
   44       -0.019  -0.024  -4.358  -0.000  -4.401
   45        0.021   0.031   4.291   0.000   4.344
   46        0.019   0.022   4.357   0.000   4.399
   47       -0.023  -0.025  -4.314  -0.000  -4.362
   48       -0.029  -0.034  -4.229  -0.000  -4.292
   49       -0.001  -0.000   0.006  -0.001   0.004
   50       -0.001  -0.003  -0.008   0.000  -0.012
   51        0.002   0.005   0.019   0.001   0.027
   52       -0.000   0.002   0.002  -0.000   0.004
   53       -0.001  -0.000  -0.004  -0.002  -0.006
   54       -0.001  -0.001  -0.002  -0.001  -0.005
   55       -0.001  -0.001  -0.010  -0.001  -0.012
   56       -0.000  -0.001  -0.005  -0.000  -0.007
--------------------------------------------------
tot          0.024  -0.075  -0.081  -0.005  -0.136
```

The whole job in r²SCAN+rVV10+U, with the crystal's run, took 237 minutes on a machine with 16 CPU cores. For each point the relaxation's driver returned the following. Its force is the largest on a free atom, after the crystal's are taken off.

| Point | Energy (eV) | Work added back (eV) | Largest force (eV/Å) | Surface energy (J/m²) | Expected further fall (J/m²) | Electronic cycles |
| --- | --- | --- | --- | --- | --- | --- |
| 1 | −683.2144 | −0.0535 | 0.664 | 1.0393 | 0.0480 | 27 |
| 2 | −683.5544 | −0.0164 | 0.202 | 0.9929 | 0.0061 | 26 |
| 3 | −683.5665 | −0.0230 | 0.128 | 0.9900 | 0.0041 | 24 |
| 4 | −683.5691 | −0.0205 | 0.122 | 0.9900 | 0.0038 | 15 |

At the lowest point, γ = (E_slab + W − N e_crystal)/2A = (−683.5691 + (−0.0205) − 56 × (−12.32223))/(2 × 52.24) = 0.06179 eV/Å², or 0.990 J/m². PET-OMat gave 0.758. The largest force on a held atom is 1.85 eV/Å. The relaxation ends here, since a further step is expected to gain under 0.004 J/m².

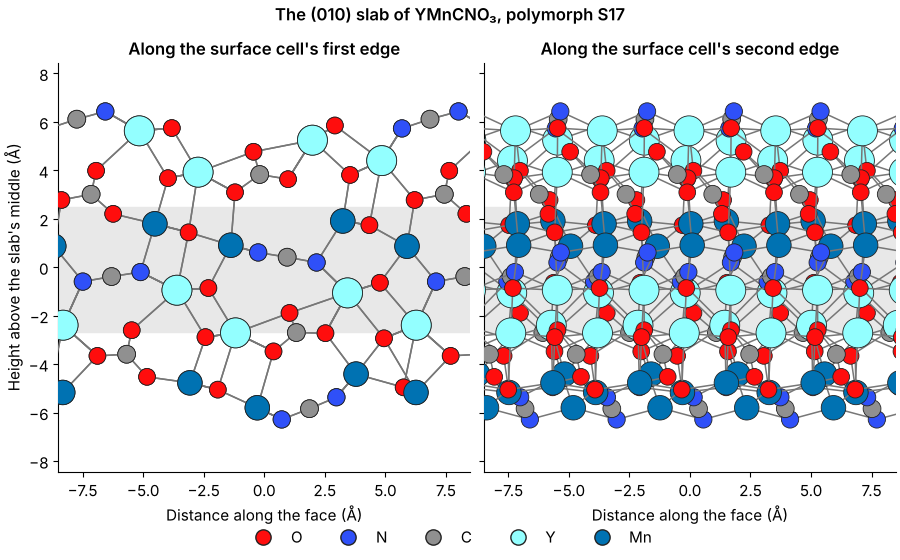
The (010) slab at its lowest point in DFT, seen edge on from two directions, with vacuum above and below. The grey band spans the atoms that were held where the crystal has them.

The crystal has a gap of 2.77 eV, but this slab has only 0.05 eV, from 0.365 to 0.413 eV. The vacuum levels of its two sides differ by 3.40 eV, so it is polar, and charge can cross it by an amount that depends on the thickness. PET-OMat has no long-range field and can't test that, so this γ is rough and has no error bar.

Once relaxed it has N, C and O outermost on top and N, C and Mn below. The atom that moved most is Mn 44, by 1.53 Å. The atoms are numbered in the order of VASP's output. In the table x and y lie in the face and z is the height above the slab's middle, all in Å. The move is from the atom's place in the crystal, and a positive outward move is away from the middle. Neighbours are counted out to the bonds' cutoffs.

| Atom | x | y | z | Move | Outward | Neighbours in the crystal, as cut and relaxed |
| --- | --- | --- | --- | --- | --- | --- |
| C 1 | 3.035 | 1.682 | −5.838 | 0.737 | −0.251 | 2, 2, 2 |
| C 2 | 0.710 | 8.714 | −3.590 | 0.236 | +0.127 | 3, 3, 3 |
| C 3 | 2.319 | 1.138 | −2.695 | 0.037 | −0.004 | 3, 3, 3 |
| C 4 | −0.165 | 8.093 | −0.384 | held |  | 2, 2, 2 |
| C 5 | 1.656 | 0.760 | 0.416 | held |  | 2, 2, 2 |
| C 6 | 2.279 | 7.248 | 3.014 | 0.053 | −0.028 | 3, 3, 3 |
| C 7 | −0.052 | 14.207 | 3.829 | 0.146 | +0.024 | 3, 3, 3 |
| C 8 | 1.516 | 6.656 | 6.114 | 0.052 | −0.007 | 2, 2, 2 |
| N 9 | −0.380 | 2.794 | −5.366 | 1.173 | −0.942 | 4, 2, 3 |
| N 10 | 2.872 | 0.536 | −6.282 | 0.852 | +0.389 | 3, 3, 3 |
| N 11 | 0.025 | 6.906 | −0.591 | held |  | 4, 4, 4 |
| N 12 | 3.224 | 9.289 | −0.197 | held |  | 4, 4, 4 |
| N 13 | 1.690 | 1.975 | 0.197 | held |  | 4, 4, 4 |
| N 14 | 1.182 | 14.145 | 0.612 | held |  | 3, 3, 3 |
| N 15 | 1.650 | 5.500 | 5.732 | 0.213 | −0.182 | 4, 3, 3 |
| N 16 | 1.391 | 7.834 | 6.434 | 0.130 | +0.126 | 4, 3, 3 |
| O 17 | −0.181 | 12.478 | −5.051 | 0.228 | −0.013 | 5, 4, 4 |
| O 18 | 1.780 | 5.568 | −4.957 | 0.219 | +0.190 | 4, 4, 4 |
| O 19 | 0.487 | 9.555 | −4.523 | 0.414 | +0.225 | 2, 2, 2 |
| O 20 | 0.160 | 7.508 | −3.658 | 0.099 | +0.027 | 4, 4, 4 |
| O 21 | 1.865 | 0.196 | −3.474 | 0.032 | +0.029 | 4, 4, 4 |
| O 22 | 1.495 | 11.968 | −2.883 | 0.040 | +0.032 | 4, 4, 4 |
| O 23 | 1.854 | 2.340 | −2.722 | 0.061 | −0.045 | 3, 3, 4 |
| O 24 | 0.066 | 4.757 | −2.934 | 0.274 | +0.270 | 4, 4, 5 |
| O 25 | 1.476 | 8.924 | −2.598 | 0.180 | +0.098 | 2, 2, 2 |
| O 26 | 3.269 | 0.857 | −1.885 | held |  | 3, 3, 3 |
| O 27 | −0.359 | 12.089 | −0.858 | held |  | 4, 4, 4 |
| O 28 | 1.769 | 4.588 | −0.639 | held |  | 4, 4, 4 |
| O 29 | 1.519 | 11.272 | 1.441 | held |  | 5, 5, 5 |
| O 30 | 0.036 | 4.155 | 1.737 | held |  | 4, 4, 4 |
| O 31 | 1.874 | 8.158 | 2.206 | held |  | 2, 2, 2 |
| O 32 | 1.888 | 6.022 | 2.777 | 0.130 | −0.096 | 4, 4, 3 |
| O 33 | 3.152 | 13.188 | 3.095 | 0.150 | +0.035 | 4, 4, 4 |
| O 34 | 3.222 | 10.421 | 3.679 | 0.112 | +0.025 | 4, 4, 4 |
| O 35 | −0.041 | 0.797 | 3.637 | 0.183 | −0.101 | 3, 3, 3 |
| O 36 | 1.710 | 3.356 | 3.811 | 0.062 | −0.030 | 4, 4, 4 |
| O 37 | 3.071 | 7.453 | 3.985 | 0.035 | −0.019 | 2, 2, 2 |
| O 38 | 0.800 | 13.950 | 4.768 | 0.237 | +0.149 | 3, 3, 3 |
| O 39 | 1.420 | 10.580 | 5.747 | 0.135 | +0.101 | 4, 3, 3 |
| O 40 | −0.097 | 2.730 | 5.853 | 0.428 | −0.013 | 4, 3, 3 |
| Mn 41 | 3.566 | 6.077 | −5.168 | 1.344 | −0.467 | 4, 2, 4 |
| Mn 42 | 0.667 | 14.107 | −5.800 | 0.682 | +0.206 | 5, 4, 4 |
| Mn 43 | 1.591 | 11.326 | −4.772 | 0.227 | +0.061 | 5, 4, 4 |
| Mn 44 | 1.351 | 3.604 | −4.410 | 1.534 | −0.184 | 4, 4, 5 |
| Mn 45 | 1.034 | 5.706 | 0.870 | held |  | 4, 4, 4 |
| Mn 46 | 2.954 | 13.014 | 0.911 | held |  | 5, 5, 5 |
| Mn 47 | 3.106 | 9.880 | 1.794 | held |  | 5, 5, 5 |
| Mn 48 | 1.843 | 3.056 | 1.910 | held |  | 4, 4, 4 |
| Y 49 | −0.308 | 13.209 | −2.709 | 0.085 | −0.077 | 7, 7, 7 |
| Y 50 | 1.819 | 6.089 | −2.391 | held |  | 8, 8, 8 |
| Y 51 | −0.045 | 3.252 | −1.058 | held |  | 8, 8, 8 |
| Y 52 | 1.428 | 10.791 | −0.947 | held |  | 7, 7, 7 |
| Y 53 | 1.401 | 11.664 | 3.926 | 0.251 | +0.207 | 7, 7, 7 |
| Y 54 | −0.117 | 4.662 | 4.402 | 0.301 | +0.289 | 8, 8, 7 |
| Y 55 | 1.688 | 1.803 | 5.246 | 0.201 | −0.200 | 8, 6, 6 |
| Y 56 | 3.201 | 9.236 | 5.632 | 0.150 | +0.075 | 7, 6, 6 |

These are the cut slab's bonds that have an atom within 2 Å of the outermost ones, with the same pairs of atoms after relaxing.

| Bond | Count | Mean and range as cut (Å) | Relaxed (Å) |
| --- | --- | --- | --- |
| C–N | 4 | 1.223 (1.21 to 1.23) | 1.228 (1.22 to 1.24) |
| Mn–N | 3 | 2.103 (2.03 to 2.15) | 2.120 (2.09 to 2.14) |
| Y–N | 4 | 2.561 (2.45 to 2.67) | 2.397 (2.37 to 2.43) |
| C–O | 2 | 1.278 (1.27 to 1.29) | 1.285 (1.28 to 1.29) |
| Mn–O | 11 | 2.147 (1.96 to 2.46) | 2.271 (1.87 to 3.76) |
| Y–O | 15 | 2.362 (2.21 to 2.73) | 2.359 (2.10 to 2.65) |

No surface stress is taken from this slab, since a held atom is under more than 0.5 eV/Å or has lost a neighbour.

#### The (012) face

The slab has 56 atoms in 2 repeats of the crystal, and as cut is 10.7 Å thick between its outermost atoms, with 15.3 Å of vacuum. Its surface cell is 3.582 by 17.518 Å at 91.8°, with an area of 62.73 Å², and its k-mesh is 5×1×1. The cut breaks 1 Mn–O bond, 4 Y–O bonds and 3 Mn–N bonds in each surface cell. For speed the projectors are applied in real space, here and in the crystal's run. Its two sides differ, so a dipole correction is applied, and the energy is the mean of the two. The 21 atoms nearest the middle are held.

The crystal itself is calculated first, in a cell with the same surface vectors and a 5×1×4 mesh, so that errors of the mesh cancel. VASP printed:

```
  FREE ENERGIE OF THE ION-ELECTRON SYSTEM (eV)
  ---------------------------------------------------
  free  energy   TOTEN  =      -345.02240489 eV

  energy  without entropy=     -345.02240489  energy(sigma->0) =     -345.02240489

 POSITION                                       TOTAL-FORCE (eV/Angst)
 -----------------------------------------------------------------------------------
      1.65609     11.12648      4.72643         0.003655     -0.012351     -0.016523
      2.32656      9.08888      2.33341         0.018372     -0.021481      0.016208
      1.56691     19.31577      4.15976         0.000789     -0.001659     -0.007875
      2.24287     17.43782      1.64337        -0.014840     -0.013758      0.068138
      1.68962     11.77737      3.67755         0.003917     -0.107768      0.011379
     -0.10746      6.59680      0.32970        -0.015324      0.051707     -0.084699
      1.93518      2.74562      3.39595         0.006708     -0.103745     -0.028228
     -1.82482     18.36703      4.90292        -0.047248      0.021505     -0.073612
      1.89054      9.83116      1.40992        -0.003479     -0.010759     -0.023112
      1.86712      7.87343      2.57071         0.002927      0.039545      0.001397
     -0.31358      9.48222      3.11374        -0.015606     -0.002847     -0.009255
      1.93423      4.12881      0.87322         0.020630     -0.144489     -0.032541
     -1.81826     15.41177      5.08704        -0.005048      0.156143      0.111260
      0.22953      5.29058      3.01870        -0.036597      0.015378     -0.034434
     -0.52474     18.28911      2.13645         0.023158      0.009719     -0.001847
      1.87363     17.40807      0.42797        -0.047891     -0.024566     -0.036685
      1.80323     16.48915      2.44603        -0.003338      0.059406     -0.002374
      1.76914     12.90530      1.17643         0.066358     -0.185082     -0.030438
     -1.66629      6.43716      5.05217         0.009857      0.149759      0.058607
      0.03591     14.38102      3.08849        -0.023821     -0.064136      0.016928
      1.66504      6.06248      1.37001        -0.004742      0.030658      0.185554
      1.84269     13.77391      4.02059        -0.023526      0.075620     -0.248455
      1.03443     14.77511      1.35532         0.032343      0.074520      0.240662
      1.81658      4.62048      4.28980         0.067881     -0.023069     -0.054951
     -0.04499     11.69973      1.88840        -0.003547      0.048553     -0.066185
      0.11126      7.33989      4.14691        -0.005468      0.005540      0.057547
      0.13851      3.19383      1.77791        -0.004362      0.012243     -0.071354
     -0.03141     16.48352      4.30502        -0.001756     -0.034586      0.054886
 -----------------------------------------------------------------------------------
    total drift:                               -0.006871      0.004014     -0.002520
```

Its 28 atoms have −345.0224 eV, or −12.32223 eV each, and its largest force is 0.261 eV/Å. Those leftover forces are taken off the slab's, and the work that they do is added back to its energy, so that only the face moves the atoms.

The slab's point 1:

```
       N       E                     dE             d eps       ncg     rms          rms(c)
DAV:   1    -0.685015221958E+03   -0.68502E+03   -0.36481E+01  5776   0.367E+01    0.184E+01
DAV:   2    -0.682645465398E+03    0.23698E+01   -0.60026E+01  5992   0.581E+01    0.102E+01
DAV:   3    -0.682483516888E+03    0.16195E+00   -0.21560E+00  6152   0.163E+01    0.719E+00
DAV:   4    -0.681998589684E+03    0.48493E+00   -0.12252E+00  6088   0.191E+01    0.302E+00
DAV:   5    -0.681956914319E+03    0.41675E-01   -0.46705E-01  6312   0.612E+00    0.197E+00
DAV:   6    -0.681936885220E+03    0.20029E-01   -0.69408E-02  6480   0.274E+00    0.140E+00
DAV:   7    -0.681970207620E+03   -0.33322E-01   -0.66946E-02  6232   0.391E+00    0.254E+00
DAV:   8    -0.681960014168E+03    0.10193E-01   -0.33813E-02  6016   0.937E-01    0.255E+00
DAV:   9    -0.681958568683E+03    0.14455E-02   -0.48737E-03  6384   0.321E-01    0.256E+00
DAV:  10    -0.681984266387E+03   -0.25698E-01   -0.52477E-03  5984   0.897E-01    0.271E+00
DAV:  11    -0.681925160477E+03    0.59106E-01   -0.48971E-02  5896   0.316E+00    0.782E-01
DAV:  12    -0.681930423294E+03   -0.52628E-02   -0.33361E-02  6064   0.126E+00    0.661E-01
DAV:  13    -0.681929727323E+03    0.69597E-03   -0.60989E-03  6112   0.522E-01    0.547E-01
DAV:  14    -0.681934498418E+03   -0.47711E-02   -0.26240E-03  5952   0.409E-01    0.736E-01
DAV:  15    -0.681935319205E+03   -0.82079E-03   -0.38048E-02  5704   0.970E-01    0.108E+00
DAV:  16    -0.681889367062E+03    0.45952E-01   -0.54913E-02  5608   0.733E-01    0.104E+00
DAV:  17    -0.681875540782E+03    0.13826E-01   -0.15196E-02  6136   0.686E-01    0.582E-01
DAV:  18    -0.681885654505E+03   -0.10114E-01   -0.57069E-03  5824   0.529E-01    0.694E-01
DAV:  19    -0.681911088245E+03   -0.25434E-01   -0.20889E-02  5640   0.594E-01    0.376E-01
DAV:  20    -0.681926214162E+03   -0.15126E-01   -0.14073E-02  5784   0.589E-01    0.213E-01
DAV:  21    -0.681928744854E+03   -0.25307E-02   -0.56873E-03  5872   0.332E-01    0.275E-01
DAV:  22    -0.681929737032E+03   -0.99218E-03   -0.30315E-03  5816   0.480E-01    0.150E-01
DAV:  23    -0.681930337940E+03   -0.60091E-03   -0.16257E-03  5992   0.289E-01    0.179E-01
DAV:  24    -0.681930798755E+03   -0.46081E-03   -0.49057E-04  5680   0.271E-01    0.635E-02
DAV:  25    -0.681931047728E+03   -0.24897E-03   -0.34687E-04  5008   0.151E-01    0.950E-02
DAV:  26    -0.681931625108E+03   -0.57738E-03   -0.30068E-04  4704   0.176E-01    0.190E-01
DAV:  27    -0.681931509539E+03    0.11557E-03   -0.23402E-04  3912   0.178E-01    0.971E-02
DAV:  28    -0.681931998158E+03   -0.48862E-03   -0.20234E-04  3800   0.153E-01    0.123E-01
DAV:  29    -0.681932132970E+03   -0.13481E-03   -0.33934E-04  4664   0.100E-01    0.494E-02
DAV:  30    -0.681932405109E+03   -0.27214E-03   -0.16502E-04  3992   0.750E-02    0.646E-02
DAV:  31    -0.681932510692E+03   -0.10558E-03   -0.77246E-05  3448   0.696E-02    0.206E-02
DAV:  32    -0.681932683611E+03   -0.17292E-03   -0.14874E-04  4032   0.695E-02    0.583E-02
DAV:  33    -0.681932711261E+03   -0.27650E-04   -0.41097E-05  3176   0.491E-02    0.248E-02
DAV:  34    -0.681932764133E+03   -0.52872E-04   -0.32814E-05  3136   0.457E-02    0.172E-02
DAV:  35    -0.681932806993E+03   -0.42860E-04   -0.32803E-05  3200   0.460E-02    0.166E-02
DAV:  36    -0.681932839594E+03   -0.32601E-04   -0.18551E-05  2984   0.403E-02    0.111E-02
DAV:  37    -0.681932877436E+03   -0.37842E-04   -0.11571E-05  2864   0.376E-02    0.829E-03
DAV:  38    -0.681932908699E+03   -0.31263E-04   -0.15837E-05  2936   0.342E-02    0.112E-02
DAV:  39    -0.681932920653E+03   -0.11954E-04   -0.82880E-06  2880   0.363E-02
   1 F= -.68193292E+03 E0= -.68193049E+03  d E =-.485891E-02  mag=     0.1990

  FREE ENERGIE OF THE ION-ELECTRON SYSTEM (eV)
  ---------------------------------------------------
  free  energy   TOTEN  =      -681.93292065 eV

  energy  without entropy=     -681.92806174  energy(sigma->0) =     -681.93049120

 dipolmoment           0.000000      0.000000      0.774694 electrons x Angstroem

 POSITION                                       TOTAL-FORCE (eV/Angst)
 -----------------------------------------------------------------------------------
      2.47570     17.31664      8.58365        -0.040225      0.012889      0.159325
      2.47582      9.07200      9.42510         0.029818     -0.017397      0.061323
      2.12778      1.80666     11.38179         0.200753     -0.329409      0.116971
      1.65609     11.12648     11.94846        -0.031848     -0.575567      0.918442
      0.95366      3.80381     14.28213         0.835781     -0.091618      0.866510
      0.47647     12.96397     14.97217         0.929583     -0.810808     -0.007207
      0.12131      5.63113     16.82618        -0.043815     -0.417230      0.062230
     -0.26506     14.45514     17.26754        -0.053201     -0.756282      0.286409
      1.95133      2.75018     10.60054        -0.033220      0.090042     -0.227534
      1.68393     11.79314     10.89582         0.007642      0.153494     -0.353134
      2.31850      0.85791     12.12495        -0.141085      0.567978     -0.590039
      1.62490     10.47190     12.96846        -0.012615      0.590589     -1.339758
      0.11994      6.71309     16.18294        -0.041608     -0.173900     -0.231802
     -0.21820     15.48842     16.54987         0.010095     -0.002353     -0.303903
      0.12294      4.55731     17.37691         0.091608      0.407072     -0.381339
     -0.30842     13.38789     17.84996         0.069924      0.848195     -0.613483
      2.61424     16.47180      7.63857        -0.154934      0.289704      0.586312
      1.94535      4.09990      8.04664         0.083686     -0.143639      0.092988
      1.68060     12.81893      8.30007         0.182364      0.141017     -0.040590
      2.13952      9.87236      8.52248        -0.026023     -0.088530      0.065936
      3.42629      1.03259      8.51934        -0.149867     -0.842435     -0.094205
      1.92790     16.86755      9.72221         0.162501      0.036542     -0.498639
      1.99166      7.81605      9.52194         0.003699      0.167827      0.077099
      0.22745      5.38454     10.04905        -0.084231     -0.105197     -0.176100
      0.01523     14.36514     10.08526        -0.111593      0.048230     -0.048043
     -0.26976      9.39660     10.34562        -0.014038      0.066754     -0.200958
      1.91616      6.43716     12.27420         0.069212     -0.290595     -1.407972
      1.76419     15.41177     12.30907         0.008501     -0.069119     -1.386577
      0.58442      3.77406     13.06674        -0.349909      0.431357     -1.501598
      0.08414      8.00391     13.51198         0.098253     -0.471180     -1.156283
     -0.08094     16.78040     13.81519         0.033473     -0.390503     -0.871748
      0.04045     13.70626     14.04869        -0.806482      0.746925     -1.260319
      1.76850      4.65509     14.77521        -0.552117     -0.256121     -0.501096
      0.56377      2.80089     15.03099        -0.046440      0.095170     -0.124817
      0.03131     11.76196     15.23908         0.001386      0.115989     -0.164221
      1.97736      9.11776     15.57525        -0.044333      0.059364     -0.391992
      2.31321      0.56189     15.68098         0.046715      0.013223     -0.189137
      1.48369     13.37658     15.63753        -0.156551      0.033627     -0.182545
      0.10228     10.40971     17.68703         0.025298      0.227839     -0.128452
      0.45933      1.71463     17.64721        -0.019799      0.159534     -0.039619
      1.69631     14.79921      8.58315         0.070128     -0.199209      0.335807
      1.95921      5.91406      8.73496         0.000000     -0.146127      0.396068
      1.84269     13.77391     11.24262        -0.191662      0.257161      0.338097
      1.81658      4.62048     11.51183        -0.234891     -0.403840      0.645145
      3.32766      1.14109     13.99409         0.062467     -0.328913      1.045285
     -0.18505      9.93758     14.00877        -0.125683      0.468091      1.362437
     -0.05300     17.48078     16.79027        -0.067671      0.074511     -0.003622
      0.11081      8.70185     16.76804         0.150116      0.182894      0.039968
      0.14483      3.16939      8.89703         0.013191      0.244867     -0.007696
     -0.10314     11.89297      9.14947        -0.010400     -0.137528      0.131519
      0.11126      7.33989     11.36894         0.139582      0.623370      0.819656
     -0.03141     16.48352     11.52705         0.135830     -0.009571      1.146100
      1.87087      7.06893     14.41668         0.050870      0.166190      2.278398
      1.68738     15.57483     14.52717         0.085893     -0.312822      1.945613
      1.89416     11.56082     17.09954        -0.029033     -0.031586      0.303897
      2.22778      2.70195     16.89807        -0.025098      0.081033      0.342888
 -----------------------------------------------------------------------------------
    total drift:                                0.004285     -0.019931     -0.027170
```

The slab's point 2:

```
       N       E                     dE             d eps       ncg     rms          rms(c)
DAV:   1    -0.637461365256E+03   -0.63746E+03   -0.22803E+03  5320   0.401E+02    0.146E+01
DAV:   2    -0.678306704159E+03   -0.40845E+02   -0.38339E+02  5972   0.108E+02    0.846E+00
DAV:   3    -0.681767771578E+03   -0.34611E+01   -0.29977E+01  6184   0.326E+01    0.640E+00
DAV:   4    -0.682151872094E+03   -0.38410E+00   -0.39041E+00  6352   0.129E+01    0.456E+00
DAV:   5    -0.682149124166E+03    0.27479E-02   -0.74301E-01  6456   0.684E+00    0.286E+00
DAV:   6    -0.682152252542E+03   -0.31284E-02   -0.26215E-01  6496   0.335E+00    0.180E+00
DAV:   7    -0.682159554194E+03   -0.73017E-02   -0.97820E-02  6472   0.358E+00    0.151E+00
DAV:   8    -0.682157645563E+03    0.19086E-02   -0.52293E-02  6240   0.299E+00    0.739E-01
DAV:   9    -0.682156669274E+03    0.97629E-03   -0.15721E-02  6280   0.121E+00    0.339E-01
DAV:  10    -0.682156742224E+03   -0.72950E-04   -0.44823E-03  6376   0.534E-01    0.271E-01
DAV:  11    -0.682156664333E+03    0.77891E-04   -0.32976E-03  6248   0.608E-01    0.362E-01
DAV:  12    -0.682157016757E+03   -0.35242E-03   -0.16246E-03  5840   0.644E-01    0.348E-01
DAV:  13    -0.682156424251E+03    0.59251E-03   -0.96345E-04  5632   0.261E-01    0.120E-01
DAV:  14    -0.682156783995E+03   -0.35974E-03   -0.41631E-04  5128   0.142E-01    0.997E-02
DAV:  15    -0.682156913970E+03   -0.12998E-03   -0.13979E-04  3800   0.935E-02    0.465E-02
DAV:  16    -0.682157311262E+03   -0.39729E-03   -0.18686E-04  4112   0.120E-01    0.181E-02
DAV:  17    -0.682157499019E+03   -0.18776E-03   -0.18107E-04  3968   0.728E-02    0.254E-02
DAV:  18    -0.682157745205E+03   -0.24619E-03   -0.38350E-05  3080   0.614E-02    0.278E-02
DAV:  19    -0.682158184060E+03   -0.43885E-03   -0.12833E-04  3848   0.665E-02    0.243E-02
DAV:  20    -0.682158334883E+03   -0.15082E-03   -0.62064E-05  3336   0.581E-02    0.248E-02
DAV:  21    -0.682158504373E+03   -0.16949E-03   -0.18760E-05  2904   0.457E-02    0.141E-02
DAV:  22    -0.682158813004E+03   -0.30863E-03   -0.63841E-05  3384   0.477E-02    0.132E-02
DAV:  23    -0.682158944540E+03   -0.13154E-03   -0.18314E-05  2936   0.489E-02    0.606E-03
DAV:  24    -0.682159048281E+03   -0.10374E-03   -0.24909E-05  3008   0.404E-02    0.821E-03
DAV:  25    -0.682159162933E+03   -0.11465E-03   -0.20004E-05  2936   0.451E-02    0.683E-03
DAV:  26    -0.682159203488E+03   -0.40554E-04   -0.25387E-05  3048   0.381E-02    0.841E-03
DAV:  27    -0.682159231095E+03   -0.27607E-04   -0.10463E-05  2872   0.390E-02    0.468E-03
DAV:  28    -0.682159255478E+03   -0.24383E-04   -0.11530E-05  2896   0.330E-02    0.290E-03
DAV:  29    -0.682159271284E+03   -0.15806E-04   -0.79261E-06  2880   0.344E-02
   1 F= -.68215927E+03 E0= -.68215733E+03  d E =-.388241E-02  mag=     0.1493

  FREE ENERGIE OF THE ION-ELECTRON SYSTEM (eV)
  ---------------------------------------------------
  free  energy   TOTEN  =      -682.15927128 eV

  energy  without entropy=     -682.15538888  energy(sigma->0) =     -682.15733008

 dipolmoment           0.000000      0.000000      0.619938 electrons x Angstroem
```

The slab's point 3:

```
       N       E                     dE             d eps       ncg     rms          rms(c)
DAV:   1    -0.664912756196E+03   -0.66491E+03   -0.64341E+02  3860   0.145E+02    0.678E+00
DAV:   2    -0.681530849908E+03   -0.16618E+02   -0.15932E+02  5952   0.693E+01    0.401E+00
DAV:   3    -0.682282319334E+03   -0.75147E+00   -0.88683E+00  6040   0.167E+01    0.381E+00
DAV:   4    -0.682344193130E+03   -0.61874E-01   -0.12195E+00  6440   0.628E+00    0.368E+00
DAV:   5    -0.682247827627E+03    0.96366E-01   -0.17911E-01  6288   0.257E+00    0.282E+00
DAV:   6    -0.682187320147E+03    0.60507E-01   -0.69756E-01  5824   0.387E+00    0.156E+00
DAV:   7    -0.682165961904E+03    0.21358E-01   -0.18610E-01  6160   0.245E+00    0.103E+00
DAV:   8    -0.682164305879E+03    0.16560E-02   -0.12972E-01  6368   0.169E+00    0.662E-01
DAV:   9    -0.682164514449E+03   -0.20857E-03   -0.16473E-02  5952   0.630E-01    0.528E-01
DAV:  10    -0.682163094877E+03    0.14196E-02   -0.13057E-02  6168   0.600E-01    0.322E-01
DAV:  11    -0.682163356520E+03   -0.26164E-03   -0.30341E-03  5976   0.268E-01    0.170E-01
DAV:  12    -0.682163401181E+03   -0.44661E-04   -0.65380E-04  5800   0.126E-01    0.103E-01
DAV:  13    -0.682163618467E+03   -0.21729E-03   -0.64263E-04  5576   0.147E-01    0.654E-02
DAV:  14    -0.682163595067E+03    0.23400E-04   -0.14208E-04  4696   0.705E-02    0.488E-02
DAV:  15    -0.682163634886E+03   -0.39819E-04   -0.14050E-04  4848   0.633E-02    0.236E-02
DAV:  16    -0.682163726533E+03   -0.91647E-04   -0.51992E-05  3896   0.446E-02    0.117E-02
DAV:  17    -0.682163795087E+03   -0.68554E-04   -0.27209E-05  3104   0.414E-02    0.563E-03
DAV:  18    -0.682163857273E+03   -0.62186E-04   -0.14878E-05  2904   0.363E-02    0.452E-03
DAV:  19    -0.682163925282E+03   -0.68009E-04   -0.24635E-05  3072   0.383E-02    0.450E-03
DAV:  20    -0.682163989448E+03   -0.64166E-04   -0.25409E-05  3096   0.363E-02    0.429E-03
DAV:  21    -0.682164018802E+03   -0.29353E-04   -0.13766E-05  2896   0.345E-02    0.374E-03
DAV:  22    -0.682164064185E+03   -0.45384E-04   -0.20492E-05  3000   0.345E-02    0.248E-03
DAV:  23    -0.682164080590E+03   -0.16404E-04   -0.12106E-05  2896   0.322E-02
   1 F= -.68216408E+03 E0= -.68216249E+03  d E =-.317750E-02  mag=     0.1043

  FREE ENERGIE OF THE ION-ELECTRON SYSTEM (eV)
  ---------------------------------------------------
  free  energy   TOTEN  =      -682.16408059 eV

  energy  without entropy=     -682.16090309  energy(sigma->0) =     -682.16249184

 dipolmoment           0.000000      0.000000      0.699120 electrons x Angstroem
```

The slab's point 4, which is its lowest:

```
       N       E                     dE             d eps       ncg     rms          rms(c)
DAV:   1    -0.665314266999E+03   -0.66531E+03   -0.63504E+02  3592   0.120E+02    0.657E+00
DAV:   2    -0.681490861221E+03   -0.16177E+02   -0.15481E+02  5860   0.689E+01    0.381E+00
DAV:   3    -0.682327371822E+03   -0.83651E+00   -0.10005E+01  6136   0.175E+01    0.384E+00
DAV:   4    -0.682396815800E+03   -0.69444E-01   -0.11857E+00  6432   0.603E+00    0.379E+00
DAV:   5    -0.682323322424E+03    0.73493E-01   -0.13821E-01  6336   0.219E+00    0.327E+00
DAV:   6    -0.682260430197E+03    0.62892E-01   -0.14331E+00  5768   0.529E+00    0.222E+00
DAV:   7    -0.682208019065E+03    0.52411E-01   -0.32369E-01  6152   0.263E+00    0.163E+00
DAV:   8    -0.682175359071E+03    0.32660E-01   -0.32235E-01  6184   0.262E+00    0.729E-01
DAV:   9    -0.682177322167E+03   -0.19631E-02   -0.48969E-02  5784   0.993E-01    0.545E-01
DAV:  10    -0.682175949255E+03    0.13729E-02   -0.11911E-02  6232   0.541E-01    0.386E-01
DAV:  11    -0.682176144735E+03   -0.19548E-03   -0.36756E-03  5992   0.258E-01    0.258E-01
DAV:  12    -0.682175836068E+03    0.30867E-03   -0.84761E-04  6040   0.150E-01    0.139E-01
DAV:  13    -0.682175944503E+03   -0.10844E-03   -0.14149E-03  5928   0.167E-01    0.905E-02
DAV:  14    -0.682175951099E+03   -0.65957E-05   -0.28153E-04  5016   0.757E-02    0.733E-02
DAV:  15    -0.682175955006E+03   -0.39068E-05   -0.64973E-05  4216   0.540E-02
   1 F= -.68217596E+03 E0= -.68217457E+03  d E =-.276588E-02  mag=     0.0845

  FREE ENERGIE OF THE ION-ELECTRON SYSTEM (eV)
  ---------------------------------------------------
  free  energy   TOTEN  =      -682.17595501 eV

  energy  without entropy=     -682.17318913  energy(sigma->0) =     -682.17457207

 dipolmoment           0.000000      0.000000      0.692317 electrons x Angstroem

 POSITION                                       TOTAL-FORCE (eV/Angst)
 -----------------------------------------------------------------------------------
      2.38814     17.25788      8.63128        -0.009342     -0.003986      0.102094
      2.42538      9.04657      9.42872         0.019591     -0.016576      0.015955
      2.12778      1.80666     11.38179         0.204849     -0.425600      0.211357
      1.65609     11.12648     11.94846         0.029759     -0.486775      0.766546
      0.95366      3.80381     14.28213         0.621424     -0.119492      0.862144
      0.47647     12.96397     14.97217         0.862252     -0.621728     -0.407790
      0.17306      5.66397     16.77078         0.070891      0.009053     -0.015780
     -0.23672     14.53617     17.18292         0.012714      0.027561     -0.034529
      1.95150      2.75218     10.59517        -0.003747     -0.090254     -0.037492
      1.69458     11.79180     10.89019         0.004653     -0.101547      0.010242
      2.31850      0.85791     12.12495        -0.176318      0.804304     -0.718287
      1.62490     10.47190     12.96846        -0.053108      0.626154     -1.437945
      0.07869      6.74642     16.13645         0.050388     -0.086905     -0.014322
     -0.18940     15.55670     16.44552         0.007150     -0.133362      0.018641
      0.28267      4.59494     17.30967        -0.125401      0.045069     -0.027896
     -0.27053     13.48930     17.77894        -0.013044     -0.011385      0.003415
      2.40445     16.44221      7.66866         0.025130     -0.032065      0.003288
      1.95841      4.05689      8.08689         0.022356     -0.118006     -0.035578
      1.72204     12.75519      8.32016         0.080691     -0.154568     -0.015483
      2.02345      9.82743      8.54004        -0.001354     -0.010609     -0.022406
      3.40859      0.94349      8.56320        -0.037602      0.008040     -0.041562
      1.91619     16.81150      9.78948        -0.082459      0.029364     -0.085796
      1.96596      7.78749      9.57445         0.003942      0.019793     -0.007567
      0.20795      5.35044     10.06004        -0.032411      0.016942     -0.041642
      0.00042     14.35096     10.07997        -0.031021     -0.041141      0.006181
     -0.27074      9.40026     10.28977        -0.019951     -0.007303     -0.010991
      1.91616      6.43716     12.27420         0.043454     -0.325843     -1.481650
      1.76419     15.41177     12.30907        -0.001193     -0.199508     -1.355665
      0.58442      3.77406     13.06674        -0.258291      0.522831     -1.730088
      0.08414      8.00391     13.51198         0.089231     -0.469502     -1.383101
     -0.08094     16.78040     13.81519         0.005272     -0.266329     -0.961657
      0.04045     13.70626     14.04869        -0.820377      0.718020     -1.276993
      1.76850      4.65509     14.77521        -0.360821     -0.146867     -0.529546
      0.54442      2.81774     15.02887         0.008504      0.073014     -0.018901
      0.03097     11.76903     15.23581        -0.000564      0.033002     -0.000134
      1.97710      9.13839     15.51083        -0.033826      0.009563     -0.024641
      2.29816      0.64502     15.66789        -0.020011     -0.049093     -0.005107
      1.48957     13.38463     15.62400        -0.016606     -0.006907     -0.008442
      0.11004     10.48229     17.66542         0.004850      0.111850      0.049766
      0.42987      1.78634     17.65033         0.004581      0.195690      0.118819
      1.78639     14.69907      8.65753        -0.068666      0.034190      0.072679
      1.98747      5.83503      8.85215        -0.035623      0.038053      0.106377
      1.84269     13.77391     11.24262        -0.197448      0.225769      0.488080
      1.81658      4.62048     11.51183        -0.253160     -0.568562      0.857960
      3.32766      1.14109     13.99409         0.110246     -0.241121      1.058289
     -0.18505      9.93758     14.00877        -0.111524      0.532816      1.256973
      0.48705      0.04879     16.78832        -0.010906      0.040227     -0.216733
      0.14386      8.78068     16.71132         0.037847     -0.017969     -0.023005
      0.15249      3.10348      8.91058        -0.003647      0.009359     -0.056599
     -0.06982     11.80217      9.16863        -0.000854      0.044780     -0.065146
      0.11126      7.33989     11.36894         0.156160      0.719719      1.032535
     -0.03141     16.48352     11.52705         0.217309     -0.023478      1.245355
      1.87087      7.06893     14.41668         0.047697      0.154315      2.034010
      1.68738     15.57483     14.52717         0.019541     -0.176235      1.703801
      1.90211     11.64623     17.13545        -0.004954      0.009837      0.015868
      2.19436      2.79052     16.91617         0.023750     -0.106598      0.052098
 -----------------------------------------------------------------------------------
    total drift:                               -0.012599      0.003431     -0.036593

 magnetization (x)

# of ion       s       p       d       f       tot
--------------------------------------------------
    1        0.001   0.006  -0.000   0.000   0.007
    2        0.002   0.005   0.000   0.000   0.007
    3        0.001   0.015  -0.000   0.000   0.015
    4        0.003   0.040  -0.001   0.000   0.043
    5       -0.000  -0.001  -0.001   0.000  -0.002
    6        0.001   0.004   0.000   0.000   0.005
    7       -0.002  -0.007  -0.000   0.000  -0.010
    8       -0.002  -0.009  -0.001   0.000  -0.012
    9        0.001   0.016  -0.002   0.000   0.014
   10        0.002   0.022  -0.002   0.000   0.021
   11        0.003  -0.021   0.004   0.000  -0.014
   12        0.007  -0.038   0.007   0.000  -0.024
   13        0.001   0.009  -0.003   0.000   0.007
   14        0.003   0.010  -0.004   0.000   0.010
   15       -0.000  -0.007  -0.000   0.000  -0.008
   16       -0.001  -0.010  -0.000   0.000  -0.010
   17        0.003   0.007   0.002   0.000   0.012
   18        0.002   0.029   0.003   0.000   0.034
   19        0.002   0.020   0.003   0.000   0.024
   20        0.000   0.001   0.000   0.000   0.002
   21       -0.000   0.002   0.000   0.000   0.002
   22        0.002   0.013   0.000   0.000   0.016
   23        0.003   0.009   0.003   0.000   0.015
   24        0.001   0.028   0.001   0.000   0.030
   25       -0.002  -0.025  -0.001   0.000  -0.027
   26        0.000   0.001   0.000   0.000   0.001
   27       -0.002  -0.023  -0.003   0.000  -0.027
   28       -0.002  -0.026  -0.003   0.000  -0.031
   29       -0.006  -0.029  -0.002   0.000  -0.037
   30        0.004   0.020   0.003   0.000   0.027
   31        0.003   0.032   0.002   0.000   0.037
   32       -0.001  -0.006  -0.000   0.000  -0.007
   33       -0.000  -0.001   0.000   0.000  -0.001
   34        0.003   0.003   0.002   0.000   0.008
   35        0.004   0.010   0.002   0.000   0.016
   36       -0.005  -0.044  -0.001   0.000  -0.051
   37       -0.007  -0.013  -0.001   0.000  -0.020
   38        0.000   0.001   0.000   0.000   0.001
   39       -0.002  -0.026  -0.003   0.000  -0.030
   40       -0.002  -0.024  -0.003   0.000  -0.028
   41        0.030   0.023   4.325   0.000   4.378
   42        0.036   0.026   4.278   0.000   4.340
   43       -0.035  -0.028  -4.253  -0.000  -4.316
   44       -0.030  -0.022  -4.311  -0.000  -4.363
   45        0.021   0.033   4.277   0.001   4.331
   46        0.019   0.021   4.340   0.000   4.380
   47       -0.037  -0.029  -4.236  -0.000  -4.302
   48       -0.035  -0.029  -4.268  -0.000  -4.333
   49        0.002   0.002   0.009   0.001   0.015
   50        0.002   0.005   0.018   0.001   0.025
   51        0.000  -0.000   0.004  -0.001   0.004
   52       -0.000   0.001   0.001  -0.001   0.000
   53       -0.000   0.002   0.003  -0.001   0.003
   54        0.000   0.001   0.004   0.000   0.006
   55       -0.001  -0.002  -0.012  -0.002  -0.017
   56       -0.002  -0.001  -0.005  -0.002  -0.010
--------------------------------------------------
tot         -0.011  -0.001   0.174  -0.003   0.159
```

The whole job in r²SCAN+rVV10+U, with the crystal's run, took 158 minutes on a machine with 16 CPU cores. For each point the relaxation's driver returned the following. Its force is the largest on a free atom, after the crystal's are taken off.

| Point | Energy (eV) | Work added back (eV) | Largest force (eV/Å) | Surface energy (J/m²) | Expected further fall (J/m²) | Electronic cycles |
| --- | --- | --- | --- | --- | --- | --- |
| 1 | −681.9305 | 0.0784 | 1.042 | 1.0463 | 0.0269 | 39 |
| 2 | −682.1573 | 0.1139 | 0.142 | 1.0219 | 0.0031 | 29 |
| 3 | −682.1625 | 0.1190 | 0.121 | 1.0219 | 0.0048 | 23 |
| 4 | −682.1746 | 0.1205 | 0.106 | 1.0205 | 0.0036 | 15 |

At the lowest point, γ = (E_slab + W − N e_crystal)/2A = (−682.1746 + (0.1205) − 56 × (−12.32223))/(2 × 62.73) = 0.06370 eV/Å², or 1.021 J/m². PET-OMat gave 0.865. The largest force on a held atom is 2.04 eV/Å. The relaxation ends here, since a further step is expected to gain under 0.004 J/m².

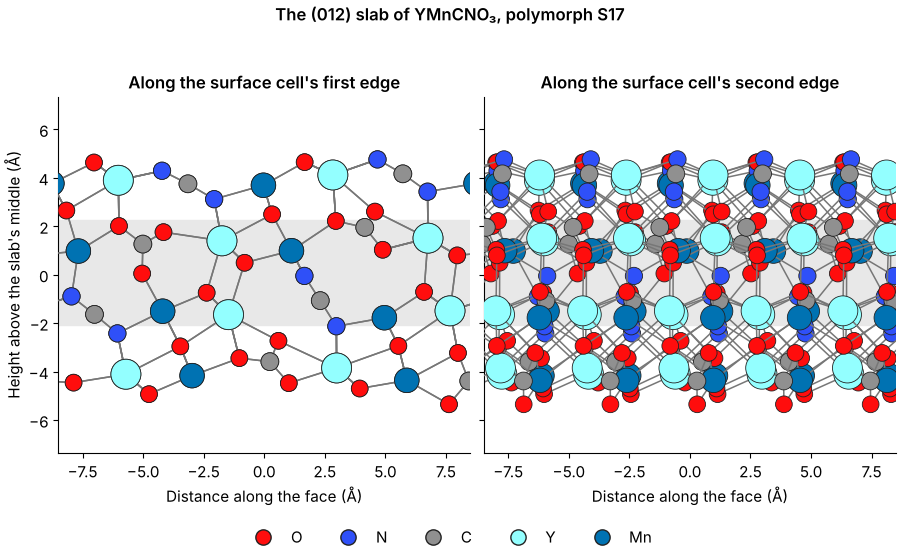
The (012) slab at its lowest point in DFT, seen edge on from two directions, with vacuum above and below. The grey band spans the atoms that were held where the crystal has them.

The crystal has a gap of 2.77 eV, but this slab has only 0.04 eV, from −0.110 to −0.067 eV. The vacuum levels of its two sides differ by 2.00 eV, so it is polar, and charge can cross it by an amount that depends on the thickness. PET-OMat has no long-range field and can't test that, so this γ is rough and has no error bar.

Once relaxed it has N, O and C outermost on top and O below. The atom that moved most is O 17, by 1.10 Å. The atoms are numbered in the order of VASP's output. In the table x and y lie in the face and z is the height above the slab's middle, all in Å. The move is from the atom's place in the crystal, and a positive outward move is away from the middle. Neighbours are counted out to the bonds' cutoffs.

| Atom | x | y | z | Move | Outward | Neighbours in the crystal, as cut and relaxed |
| --- | --- | --- | --- | --- | --- | --- |
| C 1 | 2.388 | 17.258 | −4.386 | 0.329 | +0.234 | 3, 3, 3 |
| C 2 | 2.425 | 9.047 | −3.589 | 0.166 | +0.127 | 3, 3, 3 |
| C 3 | 2.128 | 1.807 | −1.636 | held |  | 2, 2, 2 |
| C 4 | 1.656 | 11.126 | −1.069 | held |  | 2, 2, 2 |
| C 5 | 0.954 | 3.804 | 1.265 | held |  | 3, 3, 3 |
| C 6 | 0.476 | 12.964 | 1.955 | held |  | 3, 3, 3 |
| C 7 | 0.173 | 5.664 | 3.753 | 0.110 | −0.028 | 2, 2, 2 |
| C 8 | −0.237 | 14.536 | 4.165 | 0.502 | −0.182 | 2, 2, 2 |
| N 9 | 1.952 | 2.752 | −2.422 | 0.029 | +0.023 | 4, 4, 4 |
| N 10 | 1.695 | 11.792 | −2.127 | 0.018 | +0.009 | 4, 4, 4 |
| N 11 | 2.318 | 0.858 | −0.893 | held |  | 4, 4, 4 |
| N 12 | 1.625 | 10.472 | −0.049 | held |  | 3, 3, 3 |
| N 13 | 0.079 | 6.746 | 3.119 | 0.162 | +0.102 | 4, 4, 4 |
| N 14 | −0.189 | 15.557 | 3.428 | 0.163 | +0.129 | 4, 4, 4 |
| N 15 | 0.283 | 4.595 | 4.292 | 0.328 | −0.232 | 4, 3, 3 |
| N 16 | −0.271 | 13.489 | 4.761 | 1.051 | −0.606 | 3, 1, 3 |
| O 17 | 2.404 | 16.442 | −5.349 | 1.102 | −0.019 | 2, 1, 2 |
| O 18 | 1.958 | 4.057 | −4.931 | 0.076 | +0.008 | 4, 3, 3 |
| O 19 | 1.722 | 12.755 | −4.697 | 0.176 | +0.078 | 4, 3, 3 |
| O 20 | 2.023 | 9.827 | −4.478 | 0.162 | +0.092 | 3, 3, 2 |
| O 21 | −0.174 | 0.943 | −4.454 | 0.839 | +0.795 | 2, 2, 2 |
| O 22 | 1.916 | 16.811 | −3.228 | 0.363 | −0.121 | 4, 4, 4 |
| O 23 | 1.966 | 7.787 | −3.443 | 0.255 | +0.218 | 4, 4, 4 |
| O 24 | 0.208 | 5.350 | −2.958 | 0.192 | +0.181 | 5, 5, 6 |
| O 25 | 0.000 | 14.351 | −2.938 | 0.235 | +0.231 | 4, 4, 6 |
| O 26 | 3.312 | 9.400 | −2.728 | 0.103 | +0.046 | 3, 3, 3 |
| O 27 | 1.916 | 6.437 | −0.743 | held |  | 4, 4, 4 |
| O 28 | 1.764 | 15.412 | −0.709 | held |  | 4, 4, 4 |
| O 29 | 0.584 | 3.774 | 0.049 | held |  | 2, 2, 2 |
| O 30 | 0.084 | 8.004 | 0.494 | held |  | 4, 4, 4 |
| O 31 | −0.081 | 16.780 | 0.798 | held |  | 4, 4, 4 |
| O 32 | 0.040 | 13.706 | 1.031 | held |  | 3, 3, 3 |
| O 33 | 1.768 | 4.655 | 1.758 | held |  | 2, 2, 2 |
| O 34 | 0.544 | 2.818 | 2.011 | 0.074 | −0.056 | 4, 4, 4 |
| O 35 | 0.031 | 11.769 | 2.218 | 0.036 | +0.026 | 4, 4, 4 |
| O 36 | 1.977 | 9.138 | 2.493 | 0.150 | −0.147 | 5, 5, 4 |
| O 37 | 2.298 | 0.645 | 2.650 | 0.122 | −0.059 | 4, 4, 4 |
| O 38 | 1.490 | 13.385 | 2.606 | 0.149 | −0.129 | 3, 3, 3 |
| O 39 | 0.110 | 10.482 | 4.648 | 0.177 | −0.026 | 4, 3, 3 |
| O 40 | 0.430 | 1.786 | 4.633 | 0.088 | −0.075 | 4, 3, 3 |
| Mn 41 | 1.786 | 14.699 | −4.360 | 0.760 | −0.080 | 4, 3, 5 |
| Mn 42 | 1.987 | 5.835 | −4.165 | 0.473 | −0.260 | 5, 3, 4 |
| Mn 43 | 1.843 | 13.774 | −1.775 | held |  | 4, 4, 4 |
| Mn 44 | 1.817 | 4.620 | −1.506 | held |  | 5, 5, 5 |
| Mn 45 | 3.328 | 1.141 | 0.976 | held |  | 4, 4, 4 |
| Mn 46 | −0.185 | 9.938 | 0.991 | held |  | 5, 5, 5 |
| Mn 47 | 0.487 | 0.049 | 3.771 | 0.171 | +0.129 | 4, 4, 4 |
| Mn 48 | 0.144 | 8.781 | 3.694 | 0.400 | −0.217 | 5, 4, 4 |
| Y 49 | 0.152 | 3.103 | −4.107 | 0.128 | +0.089 | 7, 6, 6 |
| Y 50 | −0.070 | 11.802 | −3.849 | 0.120 | −0.058 | 8, 7, 7 |
| Y 51 | 0.111 | 7.340 | −1.649 | held |  | 7, 7, 7 |
| Y 52 | −0.031 | 16.484 | −1.491 | held |  | 8, 8, 8 |
| Y 53 | 1.871 | 7.069 | 1.399 | held |  | 7, 7, 7 |
| Y 54 | 1.687 | 15.575 | 1.510 | held |  | 8, 8, 8 |
| Y 55 | 1.902 | 11.646 | 4.118 | 0.558 | +0.350 | 7, 6, 7 |
| Y 56 | 2.194 | 2.791 | 3.899 | 0.094 | −0.028 | 8, 7, 7 |

These are the cut slab's bonds that have an atom within 2 Å of the outermost ones, with the same pairs of atoms after relaxing.

| Bond | Count | Mean and range as cut (Å) | Relaxed (Å) |
| --- | --- | --- | --- |
| C–N | 4 | 1.223 (1.21 to 1.23) | 1.231 (1.20 to 1.26) |
| Mn–N | 2 | 2.056 (2.03 to 2.08) | 2.074 (2.03 to 2.11) |
| Y–N | 10 | 2.529 (2.45 to 2.67) | 2.534 (2.47 to 2.68) |
| C–O | 6 | 1.289 (1.26 to 1.32) | 1.292 (1.25 to 1.35) |
| Mn–O | 12 | 2.124 (1.96 to 2.46) | 2.130 (1.94 to 2.40) |
| Y–O | 22 | 2.394 (2.19 to 2.73) | 2.447 (2.16 to 2.99) |

No surface stress is taken from this slab, since a held atom is under more than 0.5 eV/Å or has lost a neighbour.

### What the slabs give

| Face | DFT (J/m²) | PET-OMat (J/m²) | Ratio | 2γ in DFT (meV/Å²) |
| --- | --- | --- | --- | --- |
| (0 1 −1) | 0.944 | 0.724 | 1.30 | 117.8 |
| (010) | 0.990 | 0.758 | 1.31 | 123.6 |
| (012) | 1.021 | 0.865 | 1.18 | 127.4 |

The least work that parts the crystal along (0 1 −1) is that of making two faces, 2γ = 1.888 J/m². A real crack takes more.

### Result

Of the 3 faces calculated in r²SCAN+rVV10+U, the lowest is (0 1 −1) at roughly 0.94 J/m², with O, N and C outermost on top and O and Y below. Its cut breaks 2 Y–O bonds, 3 Mn–O bonds, 1 Mn–N bond and 2 Y–N bonds in each surface cell. Making two such faces takes 2γ = 1.89 J/m², or 118 meV/Å². Next come (010) at roughly 0.99 and (012) at roughly 1.02 J/m². PET-OMat gives 0.72, 0.76 and 0.86 for these. In PET-OMat the 11 faces run from 0.72 to 1.83 J/m².

By PET-OMat's energies the equilibrium crystal has the most area on (0 1 −1) (28% of its area), (012) (20%) and (100) (19%), with a mean of 0.86 J/m².

### Limits

The faces are clean, in vacuum and at 0 K, and have the crystal's own composition. A rearrangement that one shake missed, a reconstruction in a larger cell, another termination or adsorbed molecules could lower them. The two sides of (0 1 −1) differ, so its energy is their mean. The two sides of (010) differ, so its energy is their mean. The two sides of (012) differ, so its energy is their mean. In the (0 1 −1) slab 1 moment ended over 0.7 μB from the crystal's. In PET-OMat an atom moves over 2 Å on (100) and (014), which may be a reaction. DFT didn't check that, and the ranking depends on it. The (0 1 −1) slab is polar and has lost the crystal's gap, so its γ may change with the thickness, and a real face would probably reconstruct or take up ions. The (010) slab is polar and has lost the crystal's gap, so its γ may change with the thickness, and a real face would probably reconstruct or take up ions. The (012) slab is polar and has lost the crystal's gap, so its γ may change with the thickness, and a real face would probably reconstruct or take up ions.
